# Simulated properties of KH2Pb2AuO4, polymorph S72

The nominal charges in KH2Pb2AuO4 are K +1, H +1, Pb +2, Au +1 and O -2. A structure search gave the polymorphs and their orderings their names. “The learned potential” is the interatomic potential of that search. Our DFT code, like VASP, is a plane-wave DFT code. These logs supplement a report on the compound, whose other calculations supply the inputs that aren't derived here.

S72, an ordered state, as relaxed in r²SCAN+rVV10 with no U, in fractional coordinates:
P-1; a 4.785, b 5.622, c 12.084, α 91.8, β 93.5, γ 90.4
K 2i 0.300 0.225 0.433
H 2i 0.343 0.120 0.640
H 2i 0.146 0.773 0.378
Pb 2i 0.726 0.317 0.828
Pb 2i 0.784 0.180 0.210
Au 2i 0.745 0.841 0.977
O 2i 0.196 0.000 0.623
O 2i 0.314 0.684 0.364
O 2i 0.719 0.908 0.810
O 2i 0.770 0.800 0.144
K has 7 O at 2.72–3.14 Å; H has 1 O at 0.98 Å; Pb has 4 O at 2.25–2.51 Å; Au has 2 O at 2.03–2.07 Å.
By those neighbours, the K polyhedra share corners, edges and faces with one another and form sheets; no two H share an anion; the Pb polyhedra share corners and edges with one another and form chains; no two Au share an anion. All the bonds between cations and anions together form a three-dimensional network.

A calculation below may use another cell or other axes, or relax the structure again.

## Charges and bonding of KH2Pb2AuO4 in polymorph S72

It is one ordered structure, in space group P-1.

Bader's analysis divides space at the surfaces across which the electron density has no gradient, so that each nucleus has a basin. The basins were found in the density of all electrons, rebuilt from the projector-augmented waves, with the weights of Yu and Trinkle in critic2. The smooth valence density was then added up in them, since a grid can't resolve the cusps at the nuclei.

The cell has 20 atoms, and these vectors in Å, which fix the axes x, y and z and all fractional coordinates: a₁ = (4.7847, 0.0115, 0.0032); a₂ = (-0.0566, 5.6219, -0.0586); a₃ = (-0.7421, -0.2648, 12.0580). The density is that of r²SCAN+rVV10 in VASP at 600 eV, on a 5×4×2 mesh of k-points, and is tabulated on a grid of 72×90×180 points.

```
       N       E                     dE             d eps       ncg     rms          rms(c)
DAV:   1    -0.419482155025E+03   -0.41948E+03   -0.34566E+00  7408   0.196E+01    0.497E+00
DAV:   2    -0.419405924704E+03    0.76230E-01   -0.40898E-01  7592   0.785E+00    0.284E+00
DAV:   3    -0.419399729885E+03    0.61948E-02   -0.17498E-01  8320   0.357E+00    0.878E-01
DAV:   4    -0.419394560549E+03    0.51693E-02   -0.34313E-02  7928   0.176E+00    0.509E-01
DAV:   5    -0.419393917782E+03    0.64277E-03   -0.93870E-03  8272   0.673E-01    0.194E-01
DAV:   6    -0.419393885160E+03    0.32623E-04   -0.87839E-04  8264   0.317E-01    0.694E-02
DAV:   7    -0.419393928946E+03   -0.43787E-04   -0.20410E-04  7184   0.111E-01    0.305E-02
DAV:   8    -0.419393926217E+03    0.27297E-05   -0.11041E-04  6744   0.942E-02    0.147E-02
DAV:   9    -0.419393930357E+03   -0.41409E-05   -0.10446E-05  3904   0.387E-02
   1 F= -.41939393E+03 E0= -.41939393E+03  d E =-.213053E-34
```

This is critic2's table, with the atoms in order of atomic number. Volumes are in bohr³, each of 0.14818 Å³. The last column has the valence electrons in each basin, and the columns cp, ncp and mult, which label the sites, aren't used. Nor are Pop and Lap, the sums of the whole density and its Laplacian, which the cusps spoil.

```
* Integrated atomic properties
# Integrable properties 1 to 4
# Id   cp   ncp   Name  Z   mult     Volume            Pop             Lap          electrons
  1    1    1      H    1   --   1.37906000E+01  4.11777244E-01 -1.71113630E-02  4.09541825E-01
  2    2    2      H    1   --   1.61369283E+01  4.10550009E-01  3.62054591E-03  4.08304282E-01
  3    3    1      H    1   --   1.37906000E+01  4.11777244E-01 -1.71113630E-02  4.09541825E-01
  4    4    2      H    1   --   1.61369283E+01  4.10550009E-01  3.62054591E-03  4.08304282E-01
  5    5    3      O    8   --   1.19669056E+02  9.37952010E+00 -1.68333170E-01  7.29729337E+00
  6    6    4      O    8   --   1.40940347E+02  9.25658068E+00  4.34389512E-01  7.31110560E+00
  7    7    3      O    8   --   1.19669056E+02  9.37952010E+00 -1.68333170E-01  7.29729337E+00
  8    8    4      O    8   --   1.40940347E+02  9.25658068E+00  4.34389512E-01  7.31110560E+00
  9    9    5      O    8   --   8.60495215E+01  9.12504375E+00  4.39113495E-01  7.13314228E+00
  10   10   6      O    8   --   8.94947497E+01  9.10511032E+00  8.57077605E-01  7.09821271E+00
  11   11   5      O    8   --   8.60495215E+01  9.12504375E+00  4.39113495E-01  7.13314228E+00
  12   12   6      O    8   --   8.94947497E+01  9.10511032E+00  8.57077605E-01  7.09821271E+00
  13   13   7      K    19  --   1.40622674E+02  1.78478287E+01  6.10529485E-02  8.14008767E+00
  14   14   7      K    19  --   1.40622674E+02  1.78478287E+01  6.10529485E-02  8.14008767E+00
  15   15   8      Au   79  --   1.59425135E+02  7.61840206E+01 -1.56451292E+00  1.87359380E+01
  16   16   8      Au   79  --   1.59425135E+02  7.61840206E+01 -1.56451292E+00  1.87359380E+01
  17   17   9      Pb   82  --   1.56679570E+02  7.67486136E+01 -2.82103978E-01  1.47136390E+01
  18   18   10     Pb   82  --   1.71429028E+02  7.69489252E+01  2.36807327E-01  1.47527347E+01
  19   19   9      Pb   82  --   1.56679570E+02  7.67486136E+01 -2.82103978E-01  1.47136390E+01
  20   20   10     Pb   82  --   1.71429028E+02  7.69489252E+01  2.36807327E-01  1.47527347E+01
------------------------------------------------------------------------------------------------
  Sum                            2.18847522E+03  5.70835940E+02  2.48921994E-11  1.71999999E+02
```

critic2 took 3.7 s, reading the grids included, with 16 threads (AMD EPYC).

The basins hold 172.000 of the cell's 172 valence electrons, and fill 324.30 of its 324.30 Å³. An atom's charge is the valence count that the calculation gives it, less the electrons N in its basin. Its radius is that of a sphere of the basin's volume.

| Site | Atoms | Fractional position | Valence | N | Charge (e) | Volume (Å³) | Radius (Å) |
| --- | --- | --- | --- | --- | --- | --- | --- |
| K | 2 | 0.300 0.225 0.433 | 9 | 8.140 | +0.860 | 20.84 | 1.71 |
| H1 | 2 | 0.343 0.120 0.640 | 1 | 0.409 | +0.591 | 2.04 | 0.79 |
| H2 | 2 | 0.146 0.773 0.378 | 1 | 0.408 | +0.592 | 2.39 | 0.83 |
| Pb1 | 2 | 0.726 0.317 0.828 | 16 | 14.714 | +1.286 | 23.22 | 1.77 |
| Pb2 | 2 | 0.784 0.180 0.210 | 16 | 14.753 | +1.247 | 25.40 | 1.82 |
| Au | 2 | 0.745 0.841 0.977 | 19 | 18.736 | +0.264 | 23.62 | 1.78 |
| O1 | 2 | 0.196 0.000 0.623 | 6 | 7.297 | -1.297 | 17.73 | 1.62 |
| O2 | 2 | 0.314 0.683 0.364 | 6 | 7.311 | -1.311 | 20.89 | 1.71 |
| O3 | 2 | 0.719 0.908 0.810 | 6 | 7.133 | -1.133 | 12.75 | 1.45 |
| O4 | 2 | 0.770 0.800 0.144 | 6 | 7.098 | -1.098 | 13.26 | 1.47 |

For an error bar the charges were found again in r²SCAN with lighter settings: 500 eV, a 3×2×1 mesh, a grid of 60×72×144 points and no rVV10.

```
* Integrated atomic properties
# Integrable properties 1 to 4
# Id   cp   ncp   Name  Z   mult     Volume            Pop             Lap          electrons
  1    1    1      H    1   --   1.30716870E+01  3.88467473E-01  2.06718725E-03  3.86136613E-01
  2    2    2      H    1   --   1.58199056E+01  3.99861614E-01  3.29814849E-02  3.97540312E-01
  3    3    1      H    1   --   1.30716870E+01  3.88467473E-01  2.06718725E-03  3.86136613E-01
  4    4    2      H    1   --   1.58199056E+01  3.99861614E-01  3.29814849E-02  3.97540312E-01
  5    5    3      O    8   --   1.20298640E+02  9.38308420E+00 -4.81053663E-01  7.32145872E+00
  6    6    4      O    8   --   1.40942329E+02  9.28757258E+00  1.24646882E+00  7.32169695E+00
  7    7    3      O    8   --   1.20298640E+02  9.38308420E+00 -4.81053662E-01  7.32145872E+00
  8    8    4      O    8   --   1.40942329E+02  9.28757258E+00  1.24646882E+00  7.32169695E+00
  9    9    5      O    8   --   8.62094180E+01  9.07426538E+00  2.96002440E+00  7.13904095E+00
  10   10   6      O    8   --   8.96546741E+01  9.07445895E+00  2.07445103E+00  7.10297697E+00
  11   11   5      O    8   --   8.62094180E+01  9.07426538E+00  2.96002440E+00  7.13904095E+00
  12   12   6      O    8   --   8.96546741E+01  9.07445895E+00  2.07445103E+00  7.10297697E+00
  13   13   7      K    19  --   1.40659686E+02  1.78200707E+01 -1.58489287E-01  8.13868990E+00
  14   14   7      K    19  --   1.40659686E+02  1.78200707E+01 -1.58489287E-01  8.13868990E+00
  15   15   8      Au   79  --   1.59202095E+02  7.24219055E+01  2.21441683E-01  1.87345804E+01
  16   16   8      Au   79  --   1.59202095E+02  7.24219055E+01  2.21441683E-01  1.87345804E+01
  17   17   9      Pb   82  --   1.56590587E+02  7.42863499E+01 -1.61632440E-01  1.47080108E+01
  18   18   10     Pb   82  --   1.71788588E+02  9.23075877E+01 -5.73625922E+00  1.47498678E+01
  19   19   9      Pb   82  --   1.56590587E+02  7.42863499E+01 -1.61632440E-01  1.47080108E+01
  20   20   10     Pb   82  --   1.71788588E+02  9.23075877E+01 -5.73625922E+00  1.47498678E+01
------------------------------------------------------------------------------------------------
  Sum                            2.18847522E+03  5.88887248E+02  2.20463647E-11  1.71999999E+02
```

critic2 took 2.3 s, reading the grids included, with 16 threads (AMD EPYC).

Then they were found with those settings in the hybrid HSE06.

```
       N       E                     dE             d eps       ncg     rms          rms(c)
DAV:   1    -0.118386058148E+03   -0.11839E+03   -0.10513E+01  1220   0.484E+01    0.694E+00
DAV:   2    -0.118330286639E+03    0.55772E-01   -0.65284E-01  1356   0.889E+00    0.544E+00
DAV:   3    -0.118238878231E+03    0.91408E-01   -0.14073E-01  1200   0.564E+00    0.405E+00
DAV:   4    -0.118207325967E+03    0.31552E-01   -0.58852E-02  1236   0.335E+00    0.306E+00
DAV:   5    -0.118196219168E+03    0.11107E-01   -0.16824E-02   828   0.185E+00    0.233E+00
DAV:   6    -0.118192142799E+03    0.40764E-02   -0.70602E-03   888   0.107E+00    0.178E+00
DAV:   7    -0.118190658749E+03    0.14840E-02   -0.26367E-03   684   0.663E-01    0.134E+00
DAV:   8    -0.118190064268E+03    0.59448E-03   -0.10858E-03   600   0.428E-01    0.102E+00
DAV:   9    -0.118189823900E+03    0.24037E-03   -0.61687E-04   504   0.321E-01    0.775E-01
DAV:  10    -0.118189714482E+03    0.10942E-03   -0.33857E-04   448   0.230E-01    0.587E-01
DAV:  11    -0.118189681641E+03    0.32841E-04   -0.35240E-04   432   0.181E-01    0.447E-01
DAV:  12    -0.118189671567E+03    0.10073E-04   -0.19248E-04   432   0.171E-01    0.342E-01
DAV:  13    -0.118189670089E+03    0.14782E-05   -0.15328E-04   432   0.146E-01    0.262E-01
DAV:  14    -0.118189674515E+03   -0.44255E-05   -0.11769E-04   420   0.122E-01
   1 F= -.11818967E+03 E0= -.11818967E+03  d E =-.142933E-15
```

```
* Integrated atomic properties
# Integrable properties 1 to 4
# Id   cp   ncp   Name  Z   mult     Volume            Pop             Lap          electrons
  1    1    1      H    1   --   1.28547566E+01  3.84345524E-01  4.25579017E-03  3.82076927E-01
  2    2    2      H    1   --   1.55768425E+01  3.96381527E-01  3.32855513E-02  3.94132497E-01
  3    3    1      H    1   --   1.28547565E+01  3.84345523E-01  4.25578734E-03  3.82076928E-01
  4    4    2      H    1   --   1.55768433E+01  3.96381546E-01  3.32855573E-02  3.94132513E-01
  5    5    3      O    8   --   1.20859939E+02  9.39963531E+00 -4.15640650E-01  7.33762116E+00
  6    6    4      O    8   --   1.41717126E+02  9.30409370E+00  1.05916952E+00  7.33827037E+00
  7    7    3      O    8   --   1.20859938E+02  9.39963529E+00 -4.15640762E-01  7.33762117E+00
  8    8    4      O    8   --   1.41717125E+02  9.30409367E+00  1.05916950E+00  7.33827037E+00
  9    9    5      O    8   --   8.73558509E+01  9.10471478E+00  4.23532229E+00  7.16890111E+00
  10   10   6      O    8   --   9.09622244E+01  9.10783411E+00  1.52330015E+00  7.13569748E+00
  11   11   5      O    8   --   8.73558509E+01  9.10471479E+00  4.23532299E+00  7.16890112E+00
  12   12   6      O    8   --   9.09622239E+01  9.10783412E+00  1.52330034E+00  7.13569748E+00
  13   13   7      K    19  --   1.41022626E+02  1.78165336E+01 -1.89233623E-01  8.13620184E+00
  14   14   7      K    19  --   1.41022626E+02  1.78165332E+01 -1.89233451E-01  8.13620192E+00
  15   15   8      Au   79  --   1.59095121E+02  7.24148327E+01  2.50693788E-01  1.87273101E+01
  16   16   8      Au   79  --   1.59095122E+02  7.24148328E+01  2.50693741E-01  1.87273101E+01
  17   17   9      Pb   82  --   1.54729684E+02  7.42469086E+01  4.09606474E-02  1.46683839E+01
  18   18   10     Pb   82  --   1.70063439E+02  9.22678330E+01 -6.54211420E+00  1.47114039E+01
  19   19   9      Pb   82  --   1.54729683E+02  7.42469085E+01  4.09607054E-02  1.46683839E+01
  20   20   10     Pb   82  --   1.70063441E+02  9.22678329E+01 -6.54211367E+00  1.47114039E+01
------------------------------------------------------------------------------------------------
  Sum                            2.18847522E+03  5.88886225E+02  1.89590565E-11  1.71999999E+02
```

The error bar is the root of the sum of the squares of the two changes in each element's mean. It covers the settings and the choice between these two functionals, and not the choice of how to divide space.

| Element | First run (e) | Lighter settings (e) | HSE06 (e) | ± |
| --- | --- | --- | --- | --- |
| K | +0.860 | +0.861 | +0.864 | 0.003 |
| H | +0.591 | +0.608 | +0.612 | 0.017 |
| Pb | +1.267 | +1.271 | +1.310 | 0.039 |
| Au | +0.264 | +0.265 | +0.273 | 0.007 |
| O | -1.210 | -1.221 | -1.245 | 0.026 |

Hirshfeld's rule divides space otherwise. It shares the density at each point among the atoms in proportion to their free, neutral densities, and usually gives smaller charges. Here it was applied to the smooth valence density of the first run.

```
* Integrated atomic properties
# Integrable properties 1 to 4
# Id   cp   ncp   Name  Z   mult     Volume            Pop             Lap          electrons
  1    1    1      H    1   --   3.43474034E+01  9.31897058E-01  1.68954118E+00  9.27258817E-01
  2    2    2      H    1   --   3.94921417E+01  9.21186751E-01  1.59749438E+00  9.16846283E-01
  3    3    1      H    1   --   3.43474034E+01  9.31897058E-01  1.68954118E+00  9.27258817E-01
  4    4    2      H    1   --   3.94921417E+01  9.21186751E-01  1.59749438E+00  9.16846283E-01
  5    5    3      O    8   --   6.84798711E+01  8.44961402E+00 -2.83260334E+00  6.36711984E+00
  6    6    4      O    8   --   7.29957783E+01  8.30726363E+00 -2.84095248E+00  6.36184435E+00
  7    7    3      O    8   --   6.84798711E+01  8.44961402E+00 -2.83260334E+00  6.36711984E+00
  8    8    4      O    8   --   7.29957783E+01  8.30726363E+00 -2.84095248E+00  6.36184435E+00
  9    9    5      O    8   --   5.69588107E+01  8.35678875E+00 -2.13362185E+00  6.36038200E+00
  10   10   6      O    8   --   5.87110359E+01  8.36489787E+00 -2.04822477E+00  6.35321661E+00
  11   11   5      O    8   --   5.69588107E+01  8.35678875E+00 -2.13362185E+00  6.36038200E+00
  12   12   6      O    8   --   5.87110359E+01  8.36489787E+00 -2.04822477E+00  6.35321661E+00
  13   13   7      K    19  --   2.01255949E+02  1.83840052E+01  1.56902128E+00  8.67081284E+00
  14   14   7      K    19  --   2.01255949E+02  1.83840052E+01  1.56902128E+00  8.67081284E+00
  15   15   8      Au   79  --   1.50205191E+02  7.62727592E+01 -2.40318300E-02  1.88276792E+01
  16   16   8      Au   79  --   1.50205191E+02  7.62727592E+01 -2.40318301E-02  1.88276792E+01
  17   17   9      Pb   82  --   2.05919965E+02  7.76288190E+01  2.52891361E+00  1.56007031E+01
  18   18   10     Pb   82  --   2.05871464E+02  7.78007388E+01  2.49446383E+00  1.56141364E+01
  19   19   9      Pb   82  --   2.05919965E+02  7.76288190E+01  2.52891361E+00  1.56007031E+01
  20   20   10     Pb   82  --   2.05871464E+02  7.78007388E+01  2.49446383E+00  1.56141364E+01
------------------------------------------------------------------------------------------------
  Sum                            2.18847522E+03  5.70835940E+02 -1.80113258E-10  1.71999999E+02
```

critic2 took 10.7 s, reading the grids included, with 16 threads (AMD EPYC).

| Element | Valence | Mean N | Hirshfeld charge (e) | Bader charge (e) |
| --- | --- | --- | --- | --- |
| K | 9 | 8.671 | +0.329 | +0.860 |
| H | 1 | 0.922 | +0.078 | +0.591 |
| Pb | 16 | 15.607 | +0.393 | +1.267 |
| Au | 19 | 18.828 | +0.172 | +0.264 |
| O | 6 | 6.361 | -0.361 | -1.210 |

The nominal charges are oxidation states that were assumed with the composition, and not calculated, so they need not be this structure's. Against them the mean Bader charges are K +0.86 for +1 (86%), H +0.59 for +1 (59%), Pb +1.27 for +2 (63%), Au +0.26 for +1 (26%) and O -1.21 for -2 (60%).

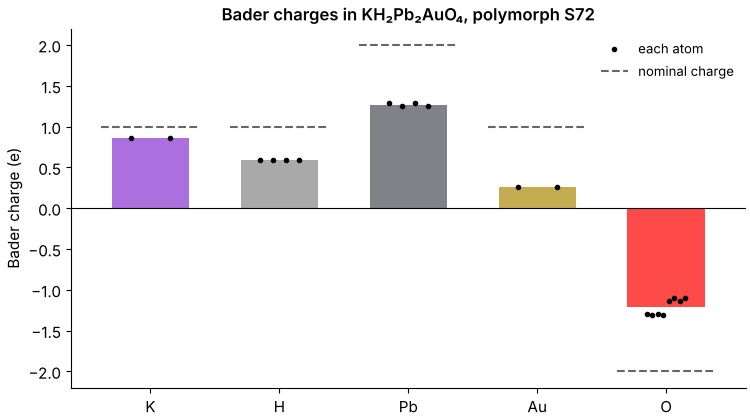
The Bader charge of each atom (dots) and each element's mean (bars), with the assumed nominal charges (dashed).

Neighbours are pairs with no third atom in the sphere that they span, and within 1.2 times either atom's nearest distance, with each distance scaled by the two covalent radii. A contact with under a fifth of the density of the densest one between the same elements is left out, as is one whose line dips twice. Along each pair's straight line the density of all electrons was interpolated, and its least value found. That lies close to the bond critical point of an unbent bond. It is low where closed shells touch, and higher where electrons are shared. Its place divides the distance into two radii.

| Pair | Distance (Å) | In the cell | Least density (e/Å³) | First radius (Å) | Second radius (Å) |
| --- | --- | --- | --- | --- | --- |
| H2–O2 | 0.976 | 2 | 2.378 | 0.20 | 0.78 |
| H1–O1 | 0.978 | 2 | 2.371 | 0.20 | 0.78 |
| Au–O4 | 2.032 | 2 | 0.828 | 1.08 | 0.96 |
| Au–O3 | 2.070 | 2 | 0.755 | 1.10 | 0.97 |
| Pb2–O4 | 2.253 | 2 | 0.526 | 1.19 | 1.06 |
| Pb2–O1 | 2.279 | 2 | 0.496 | 1.21 | 1.07 |
| Pb1–O3 | 2.307 | 2 | 0.467 | 1.22 | 1.08 |
| Pb1–O2 | 2.320 | 2 | 0.454 | 1.23 | 1.09 |
| Pb2–O3 | 2.449 | 2 | 0.337 | 1.30 | 1.15 |
| Pb2–O3 | 2.456 | 2 | 0.331 | 1.30 | 1.15 |
| Pb1–O4 | 2.504 | 2 | 0.301 | 1.33 | 1.18 |
| Pb1–O4 | 2.509 | 2 | 0.298 | 1.33 | 1.18 |
| Au–Au | 3.021 | 1 | 0.216 | 1.51 | 1.51 |
| Au–Au | 3.026 | 1 | 0.214 | 1.51 | 1.51 |
| Pb1–Au | 3.402 | 2 | 0.118 | 1.70 | 1.70 |
| K–O1 | 2.721 | 2 | 0.106 | 1.39 | 1.33 |
| K–O1 | 2.728 | 2 | 0.117 | 1.39 | 1.34 |
| K–O2 | 2.735 | 2 | 0.119 | 1.37 | 1.37 |
| K–O1 | 2.844 | 2 | 0.097 | 1.42 | 1.42 |
| K–O3 | 3.001 | 2 | 0.064 | 1.50 | 1.50 |
| K–O2 | 3.006 | 2 | 0.067 | 1.50 | 1.50 |
| K–H1 | 2.579 | 2 | 0.085 | 1.47 | 1.11 |
| K–H2 | 2.694 | 2 | 0.051 | 1.56 | 1.13 |
| K–H1 | 2.755 | 2 | 0.069 | 1.52 | 1.24 |
| Pb1–Pb2 | 3.718 | 2 | 0.065 | 1.82 | 1.90 |
| Pb1–Pb2 | 3.771 | 2 | 0.059 | 1.85 | 1.92 |
| K–Pb2 | 3.545 | 2 | 0.042 | 1.63 | 1.91 |
| K–K | 3.558 | 1 | 0.022 | 1.78 | 1.78 |
| K–K | 3.876 | 1 | 0.014 | 1.94 | 1.94 |

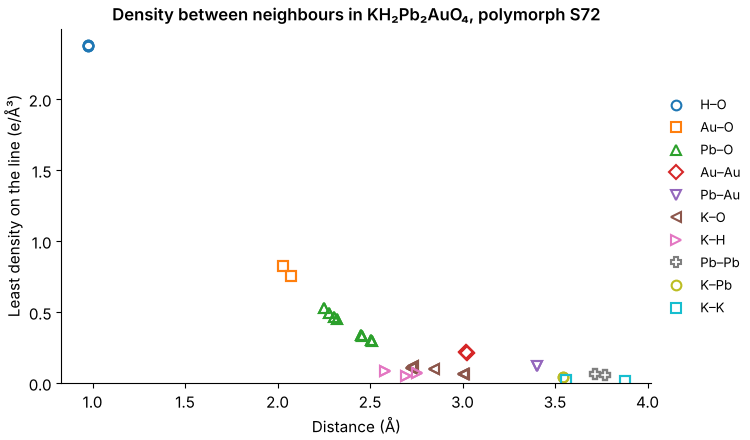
The least electron density on the straight line between each pair of neighbours, against their distance.

This is the density in e/Å³ along the densest contact of each pair of elements, against the share of the way from the first atom to the second.

| Share | H–O, 0.98 Å | Au–O, 2.03 Å | Pb–O, 2.25 Å | Au–Au, 3.02 Å | Pb–Au, 3.40 Å | K–O, 2.73 Å | K–H, 2.58 Å | Pb–Pb, 3.72 Å | K–Pb, 3.55 Å | K–K, 3.56 Å |
| --- | --- | --- | --- | --- | --- | --- | --- | --- | --- | --- |
| 0.15 | 2.41 | 75.9 | 45.6 | 16.5 | 13 | 4.75 | 5.23 | 9.67 | 3.53 | 3.51 |
| 0.20 | 2.38 | 23.4 | 18.9 | 6.84 | 4.39 | 3.35 | 3.66 | 2.97 | 1.83 | 1.8 |
| 0.25 | 2.42 | 11.7 | 9.45 | 2.88 | 1.6 | 2.02 | 2.38 | 1.05 | 0.775 | 0.759 |
| 0.30 | 2.53 | 6.17 | 4.52 | 1.29 | 0.708 | 1.06 | 1.34 | 0.451 | 0.307 | 0.298 |
| 0.35 | 2.7 | 3.24 | 2.19 | 0.643 | 0.365 | 0.529 | 0.705 | 0.218 | 0.125 | 0.118 |
| 0.40 | 2.94 | 1.79 | 1.16 | 0.364 | 0.211 | 0.267 | 0.362 | 0.118 | 0.0598 | 0.0509 |
| 0.45 | 3.26 | 1.13 | 0.711 | 0.248 | 0.141 | 0.152 | 0.191 | 0.0756 | 0.0424 | 0.0278 |
| 0.50 | 3.66 | 0.868 | 0.545 | 0.216 | 0.118 | 0.119 | 0.114 | 0.0654 | 0.0474 | 0.0224 |
| 0.55 | 4.15 | 0.837 | 0.539 | 0.248 | 0.135 | 0.139 | 0.0865 | 0.0814 | 0.071 | 0.0278 |
| 0.60 | 4.72 | 0.981 | 0.658 | 0.364 | 0.202 | 0.215 | 0.0891 | 0.129 | 0.123 | 0.0509 |
| 0.65 | 5.36 | 1.32 | 0.937 | 0.643 | 0.361 | 0.371 | 0.117 | 0.234 | 0.239 | 0.118 |
| 0.70 | 6.14 | 1.9 | 1.46 | 1.29 | 0.748 | 0.683 | 0.173 | 0.467 | 0.514 | 0.298 |
| 0.75 | 7.62 | 2.81 | 2.35 | 2.88 | 1.75 | 1.31 | 0.268 | 1.06 | 1.27 | 0.759 |
| 0.80 | 12.6 | 4.14 | 3.77 | 6.84 | 4.49 | 2.51 | 0.428 | 2.95 | 3.66 | 1.8 |
| 0.85 | 32.7 | 5.82 | 5.75 | 16.5 | 11.9 | 4.62 | 0.697 | 9.66 | 11.4 | 3.51 |

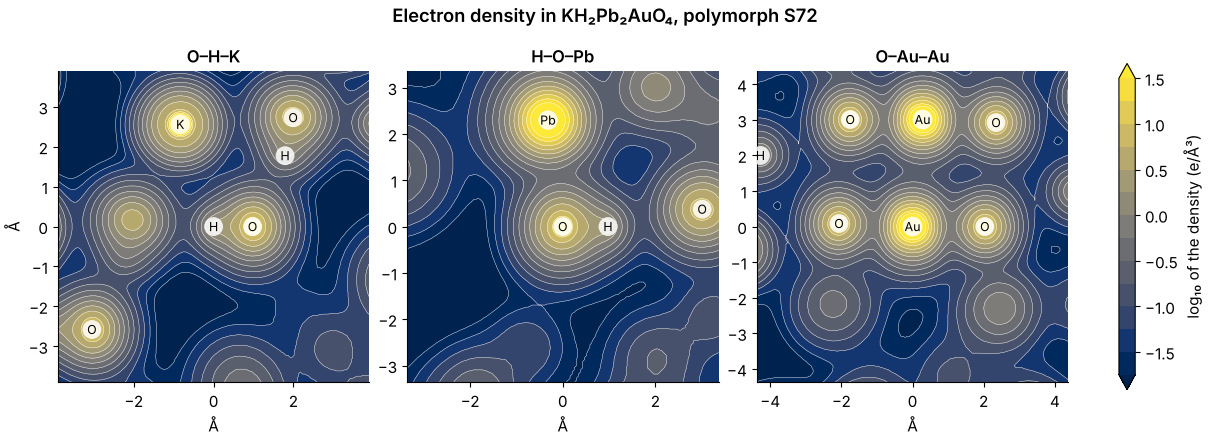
The density of all electrons in planes through O–H–K, H–O–Pb and O–Au–Au, with contours a quarter of a decade apart. Atoms within 0.35 Å of a plane are labelled.

The electron localisation function, ELF, is near 1 where electrons pair, 0.5 in a uniform gas, and near 0 between closed shells. It was found from the smooth valence orbitals on a grid of 30×36×72 points, so it is only qualitative near a nucleus, and means nothing inside the cores. These are its values along the same lines.

| Share | H–O | Au–O | Pb–O | Au–Au | Pb–Au | K–O | K–H | Pb–Pb | K–Pb | K–K |
| --- | --- | --- | --- | --- | --- | --- | --- | --- | --- | --- |
| 0.25 | 0.96 | 0.59 | 0.15 | 0.52 | 0.42 | 0.87 | 0.87 | 0.46 | 0.83 | 0.83 |
| 0.30 | 0.94 | 0.52 | 0.16 | 0.43 | 0.52 | 0.83 | 0.86 | 0.49 | 0.64 | 0.66 |
| 0.35 | 0.93 | 0.41 | 0.25 | 0.35 | 0.49 | 0.69 | 0.80 | 0.42 | 0.23 | 0.29 |
| 0.40 | 0.90 | 0.29 | 0.32 | 0.27 | 0.40 | 0.33 | 0.59 | 0.27 | 0.03 | 0.05 |
| 0.45 | 0.87 | 0.21 | 0.29 | 0.19 | 0.23 | 0.08 | 0.23 | 0.10 | 0.01 | 0.01 |
| 0.50 | 0.83 | 0.21 | 0.23 | 0.15 | 0.12 | 0.03 | 0.05 | 0.07 | 0.03 | 0.01 |
| 0.55 | 0.77 | 0.33 | 0.29 | 0.19 | 0.14 | 0.11 | 0.03 | 0.15 | 0.08 | 0.01 |
| 0.60 | 0.70 | 0.56 | 0.51 | 0.27 | 0.24 | 0.43 | 0.04 | 0.36 | 0.18 | 0.05 |
| 0.65 | 0.61 | 0.75 | 0.73 | 0.35 | 0.33 | 0.73 | 0.11 | 0.47 | 0.29 | 0.29 |
| 0.70 | 0.51 | 0.80 | 0.83 | 0.43 | 0.40 | 0.84 | 0.29 | 0.50 | 0.40 | 0.66 |
| 0.75 | 0.41 | 0.79 | 0.85 | 0.52 | 0.50 | 0.88 | 0.52 | 0.47 | 0.37 | 0.83 |

| Pair | Mean ELF where the density is least |
| --- | --- |
| H–O | 0.97 |
| Au–O | 0.26 |
| Pb–O | 0.19 |
| Au–Au | 0.15 |
| Pb–Au | 0.12 |
| K–O | 0.03 |
| K–H | 0.02 |
| Pb–Pb | 0.06 |
| K–Pb | 0.01 |
| K–K | 0.01 |

Its maxima above 0.6 that lie over 0.45 Å from every nucleus mark bonding pairs, lone pairs, or the closed outer shell of an anion or a cation. One this close to a heavy atom can lie inside its core. In a void with almost no density the function is unreliable. Those over 0.5 Å beyond the nearest atom's covalent radius aren't listed. This is the highest beside each site.

| Nearest site | ELF | Fractional position | Distance (Å) | Next nearest | Its distance (Å) |
| --- | --- | --- | --- | --- | --- |
| O2 | 0.89 | 0.700 0.417 0.625 | 0.59 | H2 | 1.30 |
| O1 | 0.89 | 0.767 0.056 0.417 | 0.60 | H1 | 1.27 |
| K | 0.88 | 0.333 0.111 0.444 | 0.68 | H2 | 2.20 |
| O4 | 0.87 | 0.333 0.250 0.847 | 0.58 | Pb1 | 1.94 |
| O3 | 0.86 | 0.767 0.833 0.778 | 0.61 | Pb2 | 2.15 |
| Au | 0.65 | 0.300 0.222 0.000 | 0.51 | O4 | 1.75 |
| Pb2 | 0.65 | 0.800 0.417 0.278 | 1.54 | O1 | 2.66 |

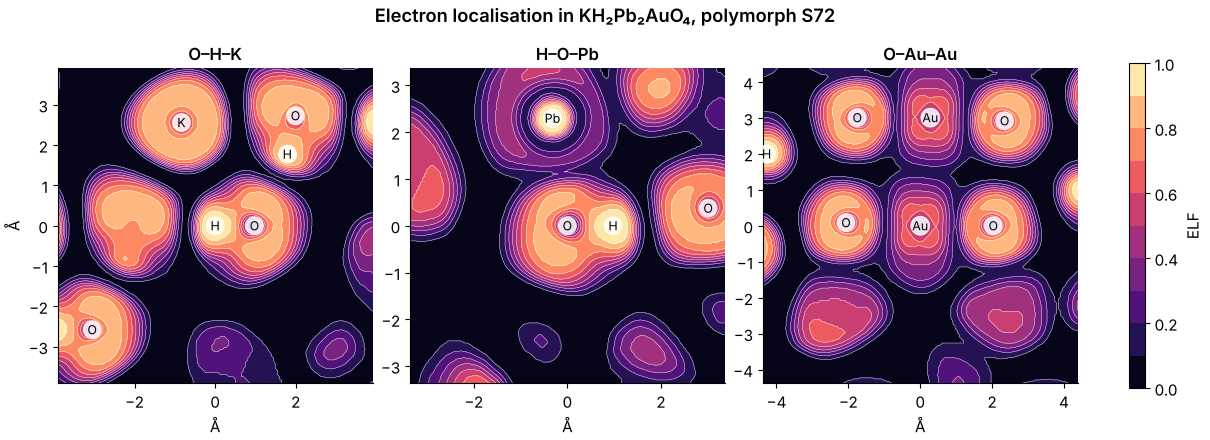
The electron localisation function of the valence electrons in planes through O–H–K, H–O–Pb and O–Au–Au. Atoms within 0.35 Å of a plane are labelled, and values inside their cores mean nothing. Any specks or ragged edges where the density is low are numerical noise.

VASP averages an electron's electrostatic energy in the smooth density over a small sphere round each nucleus. Between atoms of one element, a lower energy tends to bind the core electrons more tightly. It isn't a core level, which also feels exchange and correlation, and the true shape of the atom's own shells inside its sphere. So calculated core levels can split by more or less. These are VASP's values in eV, with the atoms in order of atomic number.

```
 average (electrostatic) potential at core
       1 -36.2494       2 -36.1443       3 -36.2494       4 -36.1443       5-120.9530
       6-120.9380       7-120.9530       8-120.9380       9-121.0147      10-121.0483
      11-121.0147      12-121.0483      13 -83.1508      14 -83.1508      15 -96.6497
      16 -96.6497      17 -57.9560      18 -57.9484      19 -57.9560      20 -57.9484
```

| Site | Energy at the core (eV) | Below the element's mean (eV) | Madelung potential of the Bader charges (V) | Of the nominal charges (V) |
| --- | --- | --- | --- | --- |
| K | -83.151 | 0.00 | -9.00 | -14.04 |
| H1 | -36.249 | +0.05 | -16.55 | -28.35 |
| H2 | -36.144 | -0.05 | -16.47 | -28.09 |
| Pb1 | -57.956 | 0.00 | -11.27 | -16.65 |
| Pb2 | -57.948 | 0.00 | -11.59 | -18.33 |
| Au | -96.650 | 0.00 | -2.67 | -5.61 |
| O1 | -120.953 | -0.04 | +14.16 | +20.20 |
| O2 | -120.938 | -0.05 | +14.65 | +21.06 |
| O3 | -121.015 | +0.03 | +11.04 | +20.46 |
| O4 | -121.048 | +0.06 | +10.97 | +21.73 |

The Madelung potentials are Ewald sums over point charges at the other nuclei. A higher one binds electrons more tightly, but it leaves out the atom's own charge and the shapes of its neighbours, so it need not follow small shifts. Their energy, E = ½ Σ qV, is -5.95 eV per atom with the Bader charges and -15.65 with the nominal ones.

## Thermal expansion and heat capacity of polymorph S72

The phonons here are calculated in the learned interatomic potential that was used for the structure search.

A harmonic crystal doesn't expand. A real one does because its frequencies change with strain, so that straining it can lower the phonons' free energy at the cost of some elastic energy. Two routes are taken. The first expands to first order about the static structure, which gives every direction. The second finds the least of the free energy over several volumes, which also gives the bulk modulus against temperature, but it keeps the static shape of the cell at each volume. Neither includes the change of frequency that the phonons' own amplitudes bring.

### Polymorph S72

The structure (P-1, 20 atoms) was taken from DFT and relaxed again in the learned potential, since phonons need a structure at rest in the forces that are used. Its volume went from 16.215 to 16.178 Å³ per atom, a change of −0.2%, and the furthest that an atom moved within the cell was 0.069 Å. The conventional cell is then a = 4.767, b = 5.619 and c = 12.104 Å, with α = 90.6°, β = 93.6° and γ = 90.7°.

The force constants come from moving each of the 20 atoms of the primitive cell by ±0.02 Å along three axes, in a supercell of 2360 atoms whose shortest repeat is 36.7 Å. On a mesh of 14×12×6 wave vectors, which avoids Γ, the frequencies reach 108.36 THz and average 15.40 THz. As interpolated, the lowest is imaginary, at 0.16i THz, and the 0.01% of the modes that are imaginary or under 0.1 THz are left out of every sum.

The softest interpolated modes were calculated again in supercells that hold their wave vectors, which are given in the conventional cell's reciprocal axes.

| q | Atoms in the supercell | Lowest mode as interpolated (THz) | Calculated directly (THz) |
| --- | --- | --- | --- |
| (0, 1/10, 1/10) | 200 | 0.23i | 0.21 |
| (0, 1/8, 1/8) | 160 | 0.19i | 0.26 |

The mesh's modes are spread as follows, per atom of the crystal. Each mode is divided among the elements by their shares of its kinetic energy.

| Frequency (THz) | All | H | O | K | Au | Pb |
| --- | --- | --- | --- | --- | --- | --- |
| 0.00 to 3.61 | 1.0653 | 0.0042 | 0.0899 | 0.1743 | 0.2779 | 0.5190 |
| 3.61 to 7.22 | 0.4638 | 0.0113 | 0.2692 | 0.1192 | 0.0070 | 0.0571 |
| 7.22 to 10.84 | 0.3929 | 0.0088 | 0.3644 | 0.0050 | 0.0023 | 0.0124 |
| 10.84 to 14.45 | 0.3609 | 0.0035 | 0.3407 | 0.0008 | 0.0051 | 0.0108 |
| 14.45 to 18.06 | 0.1171 | 0.0009 | 0.1081 | 0.0001 | 0.0077 | 0.0003 |
| 18.06 to 21.67 | 0.0916 | 0.0870 | 0.0043 | 0.0002 | 0.0000 | 0.0000 |
| 21.67 to 25.29 | 0.1084 | 0.1037 | 0.0044 | 0.0003 | 0.0000 | 0.0000 |
| 25.29 to 28.90 | 0.1000 | 0.0952 | 0.0046 | 0.0001 | 0.0000 | 0.0001 |
| 28.90 to 32.51 | 0.1000 | 0.0975 | 0.0023 | 0.0001 | 0.0000 | 0.0001 |
| 104.76 to 108.37 | 0.2000 | 0.1880 | 0.0120 | 0.0000 | 0.0000 | 0.0000 |

#### Heat capacity and entropy

With x = hν/kT, a mode adds k·x²eˣ/(eˣ − 1)² to the heat capacity, k[x/(eˣ − 1) − ln(1 − e⁻ˣ)] to the entropy, and hν/2 + kT ln(1 − e⁻ˣ) to the free energy. These are averaged over the mesh, and given per atom. The mean square frequency is 905.06 THz², which corresponds to a Debye temperature of (h/k)·√(5⟨ν²⟩/3) = 1864 K.

| T (K) | Free energy (meV) | Energy (meV) | Entropy (k) | Cv (k) | Cv (J/(g K)) |
| --- | --- | --- | --- | --- | --- |
| 0 | 95.56 | 95.56 | 0.0000 | 0.0000 | 0.0000 |
| 30 | 95.34 | 96.03 | 0.2661 | 0.4872 | 0.0565 |
| 40 | 95.04 | 96.54 | 0.4346 | 0.6879 | 0.0798 |
| 50 | 94.59 | 97.20 | 0.6066 | 0.8549 | 0.0992 |
| 75 | 92.83 | 99.40 | 1.0165 | 1.1688 | 0.1356 |
| 100 | 90.24 | 102.18 | 1.3859 | 1.4015 | 0.1626 |
| 125 | 86.89 | 105.41 | 1.7194 | 1.5883 | 0.1843 |
| 150 | 82.85 | 109.00 | 2.0230 | 1.7421 | 0.2022 |
| 200 | 72.95 | 117.05 | 2.5585 | 1.9783 | 0.2296 |
| 250 | 60.91 | 125.96 | 3.0193 | 2.1492 | 0.2494 |
| 300 | 47.01 | 135.50 | 3.4229 | 2.2764 | 0.2642 |
| 350 | 31.48 | 145.53 | 3.7814 | 2.3730 | 0.2754 |
| 400 | 14.48 | 155.92 | 4.1033 | 2.4472 | 0.2840 |
| 450 | −3.84 | 166.59 | 4.3950 | 2.5051 | 0.2907 |
| 500 | −23.36 | 177.49 | 4.6615 | 2.5510 | 0.2960 |
| 600 | −65.61 | 199.78 | 5.1329 | 2.6186 | 0.3039 |
| 700 | −111.64 | 222.56 | 5.5404 | 2.6662 | 0.3094 |
| 800 | −160.96 | 245.70 | 5.8988 | 2.7026 | 0.3136 |
| 900 | −213.19 | 269.12 | 6.2189 | 2.7324 | 0.3171 |
| 1000 | −268.05 | 292.78 | 6.5082 | 2.7578 | 0.3200 |

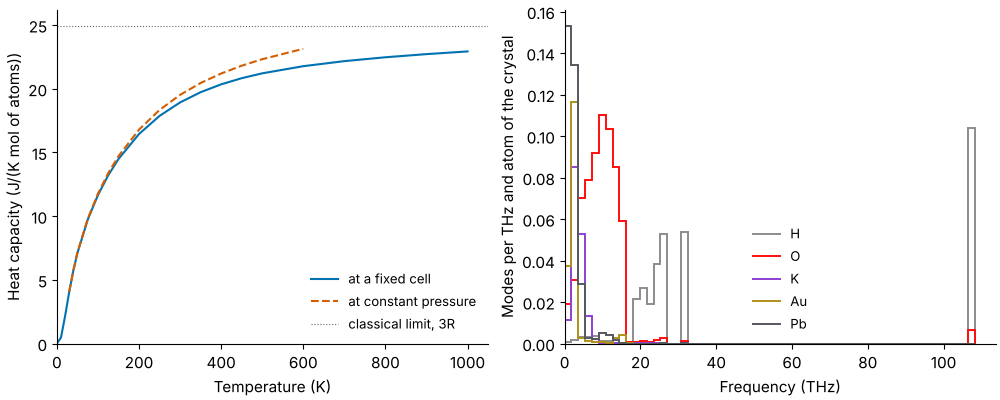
The lattice's heat capacity in S72 (left), and the density of the phonons from which it comes, divided among the elements by their shares of each mode's kinetic energy (right). The curve at constant pressure ends before the strain from warming passes 1.7% in the mean or 3% in one direction.

#### Stiffness

The cell was strained by ±0.6% in each of the six Voigt directions, with shears as engineering strains, and its atoms were relaxed each time. x, y and z are the Cartesian axes in which the conventional cell's unit vectors are a = (1.000, 0.000, 0.000), b = (−0.012, 1.000, 0.000), c = (−0.062, −0.011, 0.998). Stresses are in GPa, and positive in tension.

| Strain | xx | yy | zz | yz | xz | xy | Energy (meV/atom) | Largest shift (Å) |
| --- | --- | --- | --- | --- | --- | --- | --- | --- |
| +xx | 0.369 | 0.118 | 0.099 | −0.023 | 0.021 | 0.015 | 0.117 | 0.019 |
| −xx | −0.427 | −0.127 | −0.124 | 0.021 | −0.007 | −0.018 | 0.128 | 0.015 |
| +yy | 0.118 | 0.241 | 0.108 | −0.025 | −0.003 | 0.008 | 0.074 | 0.013 |
| −yy | −0.127 | −0.258 | −0.114 | 0.026 | 0.003 | −0.008 | 0.077 | 0.013 |
| +zz | 0.105 | 0.108 | 0.331 | −0.052 | −0.018 | 0.010 | 0.101 | 0.029 |
| −zz | −0.124 | −0.113 | −0.355 | 0.051 | 0.013 | −0.010 | 0.106 | 0.026 |
| +yz | −0.022 | −0.025 | −0.052 | 0.049 | 0.005 | 0.001 | 0.015 | 0.008 |
| −yz | 0.022 | 0.025 | 0.052 | −0.051 | −0.005 | −0.001 | 0.015 | 0.008 |
| +xz | 0.006 | −0.003 | −0.019 | 0.004 | 0.060 | 0.002 | 0.018 | 0.014 |
| −xz | −0.016 | 0.003 | 0.011 | −0.005 | −0.063 | −0.003 | 0.019 | 0.013 |
| +xy | 0.015 | 0.007 | 0.009 | 0.001 | 0.003 | 0.050 | 0.015 | 0.009 |
| −xy | −0.019 | −0.009 | −0.010 | −0.001 | −0.003 | −0.050 | 0.015 | 0.009 |

Each column of the stiffness is the difference between two such stresses over 0.012. So C₁₁ = (0.369 − (−0.427))/0.012 = 66.4 GPa. Making the matrix symmetric and giving it the relaxed structure's symmetry changes no entry by more than 0.3 GPa.

| C (GPa) | xx | yy | zz | yz | xz | xy |
| --- | --- | --- | --- | --- | --- | --- |
| xx | 66.4 | 20.4 | 18.9 | −3.7 | 2.1 | 2.8 |
| yy | 20.4 | 41.6 | 18.4 | −4.2 | −0.4 | 1.4 |
| zz | 18.9 | 18.4 | 57.1 | −8.7 | −2.5 | 1.6 |
| yz | −3.7 | −4.2 | −8.7 | 8.3 | 0.8 | 0.2 |
| xz | 2.1 | −0.4 | −2.5 | 0.8 | 10.3 | 0.5 |
| xy | 2.8 | 1.4 | 1.6 | 0.2 | 0.5 | 8.4 |

Its least eigenvalue is 6.6 GPa, so it resists every strain. Its inverse is the compliance S, and one over the sum of S's upper left nine entries is the static bulk modulus under even pressure, 25.9 GPa.

#### Grüneisen parameters

The force constants were calculated again in each of the twelve strained cells. A mode with eigenvector e and angular frequency ω then has γᵢ = −⟨e|∂D/∂εᵢ|e⟩/(2ω²) = −∂ln ω/∂εᵢ, where D is the dynamical matrix, and its volume parameter is the mean of γ along x, y and z. The optical modes at Γ are these. Modes within 0.005 THz share their mean. No separate long-range electric term is added to the phonons, so the splitting of longitudinal from transverse optical modes is missing at Γ and rough near it.

| Mode | THz | Mostly | γ xx | γ yy | γ zz | γ volume |
| --- | --- | --- | --- | --- | --- | --- |
| 4 | 0.80 | Pb 80% | 7.74 | 2.30 | 8.08 | 6.04 |
| 5 | 0.97 | Pb 87% | 3.64 | −0.19 | 1.64 | 1.70 |
| 6 | 1.14 | Au 53% | 23.40 | 2.42 | 4.98 | 10.27 |
| 7 | 1.22 | Pb 65% | −0.39 | −0.41 | 0.57 | −0.08 |
| 8 | 1.57 | Pb 90% | 1.78 | −0.26 | 1.10 | 0.87 |
| 9 | 1.84 | Pb 51% | 0.45 | 0.12 | 0.36 | 0.31 |
| 10 | 1.98 | Pb 68% | 5.36 | 1.72 | 0.10 | 2.39 |
| 11 | 1.98 | Pb 66% | 5.36 | 1.72 | 0.10 | 2.39 |
| 12 | 2.06 | Pb 42% | 8.41 | 0.62 | 2.86 | 3.96 |
| 13 | 2.23 | O 45% | 10.10 | −0.23 | 1.31 | 3.72 |
| 14 | 2.27 | K 52% | 1.43 | 1.21 | 2.63 | 1.76 |
| 15 | 2.38 | Au 70% | 3.40 | 0.40 | −0.26 | 1.18 |
| 16 | 2.52 | Au 40% | 0.22 | 0.46 | 0.84 | 0.51 |
| 17 | 2.67 | Pb 39% | 0.97 | 0.12 | 0.86 | 0.65 |
| 18 | 2.82 | K 58% | 2.29 | 0.75 | 0.63 | 1.22 |
| 19 | 2.89 | Au 42% | 0.00 | 0.49 | 0.80 | 0.43 |
| 20 | 2.98 | Au 63% | 3.31 | 0.30 | 1.01 | 1.54 |
| 21 | 3.30 | K 52% | 5.38 | 0.85 | 1.92 | 2.72 |
| 22 | 3.44 | Pb 78% | 1.99 | 0.57 | 0.73 | 1.10 |
| 23 | 3.54 | Pb 67% | 0.64 | 0.46 | −0.03 | 0.36 |
| 24 | 4.10 | K 49% | 2.68 | 0.57 | 2.69 | 1.98 |
| 25 | 4.15 | K 71% | 1.00 | 0.96 | 2.13 | 1.36 |
| 26 | 4.35 | O 43% | 1.73 | 1.00 | 1.97 | 1.57 |
| 27 | 4.43 | O 73% | 2.64 | 1.07 | −0.33 | 1.12 |
| 28 | 5.43 | O 79% | 1.80 | 1.32 | 0.52 | 1.21 |
| 29 | 5.51 | O 78% | 1.44 | 1.74 | 1.23 | 1.47 |
| 30 | 6.02 | O 88% | 3.49 | 0.40 | −0.29 | 1.20 |
| 31 | 6.20 | O 78% | 1.54 | 3.32 | 1.79 | 2.22 |
| 32 | 6.30 | O 84% | 1.70 | 3.07 | 1.32 | 2.03 |
| 33 | 7.41 | O 90% | 2.61 | 1.40 | 0.30 | 1.43 |
| 34 | 7.54 | O 89% | 2.76 | 1.38 | 0.67 | 1.60 |
| 35 | 9.10 | O 100% | 5.16 | −0.23 | −0.41 | 1.51 |
| 36 | 9.55 | O 91% | −0.56 | 0.10 | 1.46 | 0.33 |
| 37 | 9.57 | O 92% | −0.19 | 0.04 | 0.98 | 0.28 |
| 38 | 10.29 | O 96% | 0.56 | −0.27 | −0.09 | 0.06 |
| 39 | 10.39 | O 99% | 3.86 | −0.14 | −0.24 | 1.16 |
| 40 | 10.63 | O 93% | −0.12 | −0.50 | 0.31 | −0.10 |
| 41 | 11.01 | O 92% | 0.79 | 0.45 | 1.80 | 1.01 |
| 42 | 11.93 | O 96% | −0.08 | −0.12 | −0.18 | −0.13 |
| 43 | 12.00 | O 94% | −0.58 | −0.38 | −0.08 | −0.35 |
| 44 | 12.37 | O 90% | 0.44 | 0.25 | 1.61 | 0.77 |
| 45 | 14.15 | O 98% | −0.56 | 0.03 | 0.84 | 0.10 |
| 46 | 14.42 | O 89% | −0.39 | 0.03 | 0.71 | 0.12 |
| 47 | 15.59 | O 96% | 0.01 | 0.26 | 0.66 | 0.31 |
| 48 | 16.02 | O 89% | 0.09 | 0.25 | 0.58 | 0.31 |
| 49 | 19.16 | H 96% | 1.51 | 1.33 | −0.99 | 0.62 |
| 50 | 19.24 | H 95% | 1.31 | 1.36 | −0.85 | 0.61 |
| 51 | 24.69 | H 96% | 1.99 | 0.57 | −0.65 | 0.64 |
| 52 | 24.99 | H 96% | 1.86 | 0.60 | −0.51 | 0.65 |
| 53 | 26.84 | H 95% | 1.05 | 0.63 | −0.50 | 0.39 |
| 54 | 26.93 | H 96% | 1.05 | 0.58 | −0.42 | 0.40 |
| 55 | 31.10 | H 97% | 1.13 | 0.17 | 0.64 | 0.64 |
| 56 | 31.11 | H 97% | 1.16 | 0.14 | 0.62 | 0.64 |
| 57 | 106.59 | H 94% | −0.42 | −0.05 | 0.25 | −0.07 |
| 58 | 106.61 | H 94% | −0.41 | −0.05 | 0.25 | −0.07 |
| 59 | 108.29 | H 94% | −0.25 | −0.17 | 0.08 | −0.11 |
| 60 | 108.29 | H 94% | −0.25 | −0.17 | 0.08 | −0.11 |

Over the whole mesh, with the branches numbered by frequency at each wave vector:

| Branch | Range (THz) | Mean γ | Its standard deviation | Heat capacity at 300 K (k) | Mostly |
| --- | --- | --- | --- | --- | --- |
| 1 | 0.16i to 1.19 | 2.48 | 2.26 | 0.995 | Pb 59% |
| 2 | 0.17 to 1.26 | 2.07 | 0.92 | 0.998 | Pb 64% |
| 3 | 0.23 to 1.42 | 2.19 | 1.07 | 0.997 | Pb 68% |
| 4 | 0.72 to 1.49 | 2.07 | 0.92 | 0.997 | Pb 72% |
| 5 | 0.86 to 1.56 | 1.95 | 0.98 | 0.996 | Pb 74% |
| 6 | 1.23 to 1.67 | 1.61 | 0.99 | 0.995 | Pb 74% |
| 7 | 1.36 to 1.81 | 1.61 | 1.12 | 0.994 | Pb 71% |
| 8 | 1.55 to 1.88 | 1.17 | 0.53 | 0.994 | Pb 70% |
| 9 | 1.63 to 2.06 | 0.98 | 0.48 | 0.992 | Pb 44% |
| 10 | 1.81 to 2.19 | 1.04 | 0.44 | 0.991 | Au 55% |
| 11 | 1.89 to 2.32 | 1.16 | 0.36 | 0.990 | Pb 45% |
| 12 | 2.01 to 2.45 | 0.98 | 0.28 | 0.989 | Pb 41% |
| 13 | 2.25 to 2.61 | 1.41 | 0.65 | 0.987 | Pb 34% |
| 14 | 2.34 to 2.85 | 1.20 | 0.43 | 0.986 | Au 37% |
| 15 | 2.42 to 2.90 | 1.35 | 0.61 | 0.985 | Au 36% |
| 16 | 2.49 to 3.01 | 0.99 | 0.32 | 0.983 | Au 34% |
| 17 | 2.70 to 3.10 | 1.09 | 0.26 | 0.982 | K 42% |
| 18 | 2.78 to 3.28 | 1.15 | 0.26 | 0.981 | K 38% |
| 19 | 2.86 to 3.44 | 1.05 | 0.25 | 0.979 | Au 33% |
| 20 | 2.99 to 3.58 | 1.49 | 0.51 | 0.977 | K 39% |
| 21 | 3.22 to 3.69 | 1.20 | 0.48 | 0.974 | Pb 60% |
| 22 | 3.38 to 3.85 | 1.14 | 0.38 | 0.972 | Pb 60% |
| 23 | 3.54 to 4.07 | 1.61 | 0.54 | 0.968 | K 52% |
| 24 | 3.70 to 4.18 | 1.54 | 0.22 | 0.966 | K 61% |
| 25 | 3.91 to 4.52 | 1.30 | 0.26 | 0.961 | O 63% |
| 26 | 4.18 to 4.93 | 1.41 | 0.26 | 0.956 | O 66% |
| 27 | 4.43 to 5.44 | 1.45 | 0.27 | 0.943 | O 82% |
| 28 | 5.39 to 5.69 | 1.39 | 0.15 | 0.938 | O 80% |
| 29 | 5.52 to 6.37 | 1.82 | 0.28 | 0.926 | O 78% |
| 30 | 6.15 to 6.57 | 1.89 | 0.16 | 0.918 | O 80% |
| 31 | 6.20 to 7.51 | 1.63 | 0.21 | 0.900 | O 86% |
| 32 | 6.44 to 7.59 | 1.56 | 0.19 | 0.892 | O 86% |
| 33 | 7.39 to 8.80 | 0.86 | 0.57 | 0.875 | O 93% |
| 34 | 7.54 to 9.16 | 0.92 | 0.43 | 0.860 | O 95% |
| 35 | 8.60 to 9.54 | 0.61 | 0.40 | 0.839 | O 94% |
| 36 | 9.32 to 9.84 | 0.38 | 0.08 | 0.825 | O 92% |
| 37 | 9.64 to 10.44 | 0.43 | 0.17 | 0.811 | O 94% |
| 38 | 9.92 to 10.90 | 0.63 | 0.30 | 0.798 | O 96% |
| 39 | 10.46 to 11.09 | 0.59 | 0.32 | 0.783 | O 95% |
| 40 | 10.64 to 11.39 | 0.56 | 0.34 | 0.774 | O 94% |
| 41 | 11.06 to 11.96 | 0.60 | 0.28 | 0.757 | O 94% |
| 42 | 11.62 to 12.26 | 0.42 | 0.27 | 0.745 | O 95% |
| 43 | 12.10 to 13.21 | 0.37 | 0.19 | 0.716 | O 94% |
| 44 | 12.36 to 13.80 | 0.32 | 0.15 | 0.694 | O 96% |
| 45 | 14.15 to 14.49 | 0.11 | 0.02 | 0.656 | O 95% |
| 46 | 14.34 to 14.51 | 0.10 | 0.02 | 0.654 | O 93% |
| 47 | 15.41 to 15.58 | 0.35 | 0.03 | 0.614 | O 94% |
| 48 | 15.46 to 16.53 | 0.35 | 0.03 | 0.605 | O 90% |
| 49 | 19.20 to 21.72 | 0.51 | 0.08 | 0.445 | H 95% |
| 50 | 19.26 to 21.84 | 0.54 | 0.08 | 0.441 | H 95% |
| 51 | 22.76 to 24.80 | 0.75 | 0.09 | 0.333 | H 96% |
| 52 | 22.89 to 24.97 | 0.77 | 0.09 | 0.328 | H 96% |
| 53 | 26.63 to 26.85 | 0.39 | 0.02 | 0.261 | H 95% |
| 54 | 26.72 to 27.09 | 0.38 | 0.02 | 0.259 | H 95% |
| 55 | 30.99 to 31.11 | 0.63 | 0.02 | 0.174 | H 98% |
| 56 | 31.09 to 31.24 | 0.63 | 0.02 | 0.173 | H 97% |
| 57 | 106.59 to 106.89 | −0.06 | 0.01 | 0.000 | H 94% |
| 58 | 106.61 to 106.94 | −0.06 | 0.01 | 0.000 | H 94% |
| 59 | 108.19 to 108.33 | −0.12 | 0.01 | 0.000 | H 94% |
| 60 | 108.21 to 108.36 | −0.12 | 0.01 | 0.000 | H 94% |

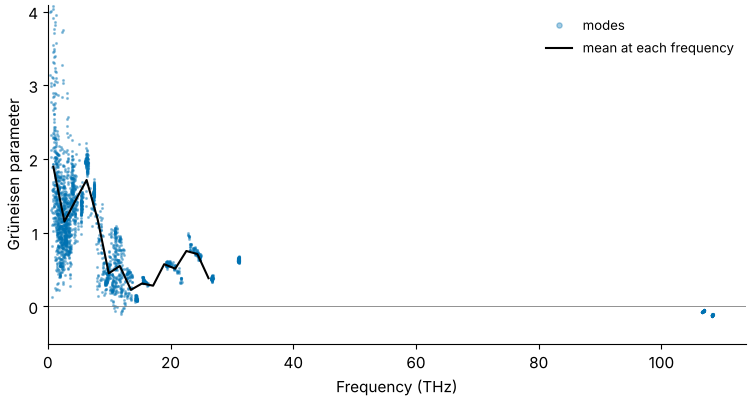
The volume Grüneisen parameters of 2,500 modes of S72 picked at random from the mesh, of which 14 lie outside the plot. A positive one softens as the crystal swells. Modes with a negative one hold 0.4% of the heat capacity at 300 K.

#### Expansion to first order

Warming at a fixed cell builds up a thermal pressure, positive in compression, whose slope with temperature is Σ c·γᵢ/V over the modes, where c is a mode's heat capacity. Letting the cell yield turns that into α = S·Σ c·γ/V. At 300 K, Cv = 2.2764 k per atom and V = 16.178 Å³ per atom, so Cv/V = 1.9427 MPa/K.

| Direction | γ, weighted by heat capacity | Thermal pressure's slope (MPa/K) | α (10⁻⁶/K) |
| --- | --- | --- | --- |
| xx | 1.747 | 3.393 | 43.56 |
| yy | 0.783 | 1.521 | 9.15 |
| zz | 0.964 | 1.874 | 20.59 |
| yz | −0.082 | −0.159 | 24.16 |
| xz | 0.155 | 0.302 | 24.79 |
| xy | 0.039 | 0.077 | −12.97 |

The first three add up to a volume coefficient of 73.3×10⁻⁶/K, and the shears are engineering strains. The tensor's principal values are −1.8, 26.1, 49.0×10⁻⁶/K. Zero-point motion alone swells the static cell by 0.91% in volume. The heat capacity at constant pressure adds T·V·α·C·α, which is 0.0713 k per atom at 300 K.

| T (K) | γ = αBV/Cv | α along a (10⁻⁶/K) | along b | along c | α volume | Volume over the static one (%) | Cp (J/(K mol of atoms)) |
| --- | --- | --- | --- | --- | --- | --- | --- |
| 30 | 1.556 | 13.40 | 0.33 | 10.25 | 24.98 | 0.944 | 4.058 |
| 40 | 1.440 | 18.19 | 0.71 | 12.54 | 32.63 | 0.973 | 5.736 |
| 50 | 1.378 | 21.97 | 1.35 | 14.17 | 38.81 | 1.008 | 7.136 |
| 75 | 1.293 | 28.45 | 3.34 | 16.46 | 49.78 | 1.120 | 9.786 |
| 100 | 1.228 | 32.51 | 4.93 | 17.64 | 56.70 | 1.254 | 11.770 |
| 125 | 1.172 | 35.25 | 5.98 | 18.41 | 61.32 | 1.402 | 13.377 |
| 150 | 1.125 | 37.23 | 6.73 | 18.92 | 64.57 | 1.559 | 14.712 |
| 200 | 1.056 | 40.01 | 7.81 | 19.31 | 68.81 | 1.894 | 16.793 |
| 250 | 1.009 | 42.01 | 8.65 | 19.19 | 71.47 | 2.245 | 18.337 |
| 300 | 0.977 | 43.55 | 9.32 | 18.87 | 73.30 | 2.607 | 19.521 |
| 350 | 0.955 | 44.78 | 9.85 | 18.50 | 74.63 | 2.977 | 20.451 |
| 400 | 0.938 | 45.75 | 10.26 | 18.16 | 75.62 | 3.353 | 21.197 |
| 450 | 0.925 | 46.52 | 10.59 | 17.86 | 76.37 | 3.733 | 21.808 |
| 500 | 0.916 | 47.14 | 10.84 | 17.62 | 76.96 | 4.116 | 22.319 |
| 600 | 0.902 | 48.04 | 11.20 | 17.25 | 77.79 | 4.890 | 23.137 |

Under 30 K the mesh is too coarse for the few modes that count. By 700 K the strain from warming has passed 1.7% in the mean or 3% in one direction, and a theory of first order gives no value.

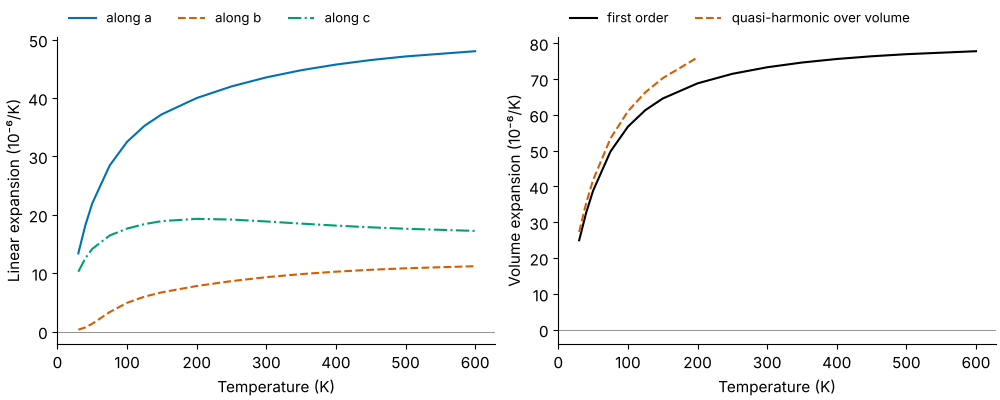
The coefficients of thermal expansion of S72, along the conventional cell's axes to first order (left) and of its volume (right). The first-order curves end before the strain from warming passes 1.7% in the mean or 3% in one direction. The quasi-harmonic curve ends where its least free energy leaves the volumes in the fit, or at 1,000 K.

#### The quasi-harmonic approximation over volume

At each of these volumes the cell's shape and the atoms were relaxed in the static potential, and the phonons were calculated again. Energies are in meV per atom, the static one being measured from the static minimum.

| Change (%) | Volume (Å³/atom) | Static energy | Static pressure (GPa) | Lowest mode (THz) | Mean (THz) | Phonons' free energy at 0 K | 300 K | 600 K | 900 K | In the fit |
| --- | --- | --- | --- | --- | --- | --- | --- | --- | --- | --- |
| −3.5 | 15.612 | 1.78 | 1.055 | 0.10i | 15.546 | 96.44 | 49.40 | −61.16 | −206.61 | yes |
| −2.0 | 15.855 | 0.56 | 0.569 | 0.13i | 15.484 | 96.06 | 48.37 | −63.07 | −209.44 | yes |
| −1.0 | 16.016 | 0.14 | 0.273 | 0.14i | 15.444 | 95.81 | 47.69 | −64.35 | −211.33 | yes |
| 0.0 | 16.178 | 0.00 | 0.000 | 0.17i | 15.404 | 95.56 | 47.01 | −65.63 | −213.23 | yes |
| 1.0 | 16.340 | 0.13 | −0.247 | 0.17i | 15.367 | 95.33 | 46.34 | −66.87 | −215.06 | yes |
| 2.0 | 16.502 | 0.49 | −0.456 | 0.19i | 15.334 | 95.12 | 45.70 | −68.06 | −216.81 | yes |
| 3.5 | 16.744 | 1.08 | −0.426 | 0.23i | 15.335 | 95.13 | 45.78 | −67.84 | −216.47 | no |
| 5.0 | 16.987 | 1.89 | −0.635 | 0.22i | 15.293 | 94.87 | 45.03 | −69.25 | −218.56 | no |
| 7.0 | 17.311 | 3.44 | −0.897 | 0.20i | 15.232 | 94.49 | 44.05 | −71.07 | −221.29 | no |
| 9.5 | 17.715 | 6.11 | −1.212 | 0.17i | 15.147 | 93.96 | 42.59 | −73.81 | −225.39 | no |

Modes that are imaginary or under 0.1 THz are left out of the sums, and take their entropy with them. So the fit uses the longest run of volumes round the static one in which a real lowest mode keeps a third of its frequency, the share that is left out changes by under 0.05%, the cell relaxed, and the results lie on smooth curves.

The static energy is fitted by a third-order Birch–Murnaghan curve, which gives the calculated pressures within 0.02 GPa, and the phonons' free energy by a parabola, which misses it at 300 K by at most 0.010 meV per atom. Their sum F is least at the equilibrium volume. There B = V·∂²F/∂V², α = (∂s/∂V)/B with s the entropy, and Cp = Cv + T·V·B·α².

| T (K) | Volume (Å³/atom) | B (GPa) | α volume (10⁻⁶/K) | The same to first order | Cp (J/(K mol of atoms)) |
| --- | --- | --- | --- | --- | --- |
| 0 | 16.3250 | 24.9 | 0.0 | 0.0 | 0.000 |
| 50 | 16.3421 | 24.6 | 41.8 | 38.8 | 7.197 |
| 75 | 16.3617 | 24.2 | 53.4 | 49.8 | 9.837 |
| 100 | 16.3853 | 23.9 | 61.0 | 56.7 | 11.806 |
| 125 | 16.4115 | 23.6 | 66.3 | 61.3 | 13.396 |
| 150 | 16.4396 | 23.2 | 70.3 | 64.6 | 14.714 |
| 200 | 16.4999 | 22.6 | 76.0 | 68.8 | 16.763 |

By 250 K the least free energy has left the volumes in the fit, and no value is given.

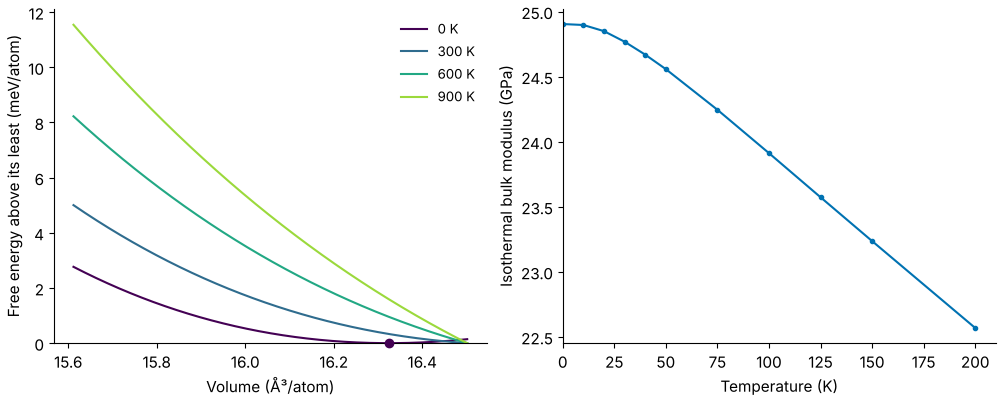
The fitted quasi-harmonic free energy of S72 against volume, each curve measured from its own lowest value, with a dot on each minimum that lies inside the range (left). The bulk modulus is the curvature at the minimum (right).

#### Error bars

The first-order calculation was repeated with a supercell of 1140 atoms, a mesh of 10×8×4 and strains of ±1.0%. Its lowest mode is 0.18 THz. At 300 K the two runs give the following.

| Run | α along a (10⁻⁶/K) | along b | along c | α volume | γ = αBV/Cv | Static B (GPa) | Cp (J/(K mol of atoms)) | Entropy (J/(K mol of atoms)) |
| --- | --- | --- | --- | --- | --- | --- | --- | --- |
| Main | 43.55 | 9.32 | 18.87 | 73.30 | 0.98 | 25.91 | 19.52 | 28.46 |
| Repeated | 41.43 | 10.48 | 20.24 | 73.43 | 0.97 | 25.65 | 19.47 | 28.47 |

The route over volume ends at 200 K, so the two theories' difference there is carried to 300 K in proportion to the temperature.

| Value | Source | Arithmetic | Change |
| --- | --- | --- | --- |
| Volume expansion, first order (10⁻⁶/K) | supercell, mesh and strain | 73.43 − 73.30 | 0.13 |
| Volume expansion, first order (10⁻⁶/K) | the two theories | (76.04 − 68.81) × 300/200 | 10.85 |
| Grüneisen parameter, αBV/Cv | supercell, mesh and strain | 0.97 − 0.98 | −0.01 |
| Grüneisen parameter, αBV/Cv | the two theories | 10.85 × 0.0133, which is BV/Cv in 10⁶ K | 0.14 |
| Cp (J/(K mol of atoms)) | supercell, mesh and strain | 19.47 − 19.52 | −0.05 |
| Cp (J/(K mol of atoms)) | the expansion's bar | 2 × 10.85/76.99 × 0.59, which is Cp − Cv; 76.99 is the sum of the principal expansions without their signs | 0.17 |
| Vibrational entropy (J/(K mol of atoms)) | supercell, mesh and strain | 28.47 − 28.46 | 0.01 |
| Static bulk modulus (GPa) | supercell, mesh and strain | 25.65 − 25.91 | −0.26 |

A value's bar is the root of the sum of the squares of its changes, and at least one in the last place that is printed.

### The polymorph's values

| At 300 K | Value | Error bar | The bar covers |
| --- | --- | --- | --- |
| Volume expansion, first order (10⁻⁶/K) | 73.3 | ±10.9 | supercell, mesh and strain; the two theories |
| Grüneisen parameter, αBV/Cv | 0.98 | ±0.14 | supercell, mesh and strain; the two theories |
| Cp (J/(K mol of atoms)) | 19.52 | ±0.18 | supercell, mesh and strain; the expansion's bar |
| Vibrational entropy (J/(K mol of atoms)) | 28.46 | ±0.01 | supercell, mesh and strain |
| Static bulk modulus (GPa) | 25.9 | ±0.3 | supercell, mesh and strain |
| Cp (J/(g K)) | 0.272 | ±0.002 | supercell, mesh and strain; the expansion's bar |
| Debye temperature of the hot limit, from the mean square frequency (K) | 1864 | not calculated | nothing |

The linear expansion of S72 at 300 K, to first order and in 10⁻⁶/K, is:

| Run | Along a | Along b | Along c | Least principal value | Middle | Greatest |
| --- | --- | --- | --- | --- | --- | --- |
| Main | 43.6 | 9.3 | 18.9 | −1.8 | 26.1 | 49.0 |
| Repeated with other settings | 41.4 | 10.5 | 20.2 | −0.8 | 28.7 | 45.6 |

As a test, six supercells were drawn from the harmonic phonons' own distribution of displacements, with zero-point motion. This is the rms force that the harmonic constants miss in them, as a share of the whole, at the first of 100, 300 and 600 K where it passes 40%. The test's supercell is smaller than the phonons', and has harmonic constants of its own. A large share need not shift an element's mean frequency much.

| T (K) | All atoms of S72 | H | O | K | Au | Pb |
| --- | --- | --- | --- | --- | --- | --- |
| 100 | 50% | 51% | 49% | 35% | 17% | 25% |

No bar covers anharmonicity beyond the quasi-harmonic level or the functional's error. With the force constants interpolated between the supercell's own wave vectors, S72 has imaginary modes down to 0.23i THz, which are left out of any sum that meets them. At q = (0, 1/10, 1/10) in the conventional cell's reciprocal axes, interpolation gives 0.23i THz, and a supercell that holds that wave vector gives 0.21 THz. So that mode is an artefact of the interpolation. In S72 50% of the rms force at 100 K isn't harmonic, so its values at that temperature and above are rough. No separate long-range electric term is added to the phonons, so the splitting of longitudinal from transverse optical modes is missing at Γ and rough near it. Values above room temperature assume that the phase survives.

## Thermal conductivity of the lattice of polymorph S72

The phonons here are calculated in the learned interatomic potential that was used for the structure search.

Phonons carry heat in two ways. Each mode travels as a particle until it is scattered, which gives κ = Σ c·v·v·τ/V from its heat capacity c, group velocity v and lifetime τ. Where branches lie closer together than their widths, heat also passes between them like a wave. That second part, the coherence, comes from the terms of the Green–Kubo formula that join two different branches at one wave vector, each weighted by a Lorentzian of their difference in frequency with the sum of their widths. It is negligible in simple crystals, but its share grows with temperature, and it can dominate in large or soft cells. Both need the modes' widths, and so the cubic part of the energy.

### Polymorph S72

The structure (20 atoms in the primitive cell) is at rest in the potential, and its harmonic constants come from a supercell of 2360 atoms.

#### How anharmonic it is

Six supercells were drawn at each temperature from the harmonic phonons' own distribution of displacements, with zero-point motion and without modes under 0.3 THz. The measure is the rms of the force that the harmonic constants miss, over the rms of the whole force. The test's supercell is smaller than the phonons', and has harmonic constants of its own. Perturbation theory is taken here to be rough where that passes 0.4.

| T (K) | All atoms | H | O | K | Au | Pb |
| --- | --- | --- | --- | --- | --- | --- |
| 100 | 0.495 | 0.514 | 0.494 | 0.351 | 0.174 | 0.248 |
| 300 | 0.514 | 0.536 | 0.517 | 0.381 | 0.214 | 0.415 |
| 600 | 0.603 | 0.631 | 0.609 | 0.679 | 0.279 | 0.513 |

#### Third-order force constants

Each atom of the primitive cell was moved by ±0.03 Å along each axis, together with each atom within 5.73 Å of it, in a supercell of 160 atoms. That took 36,144 supercells. From the force F on a third atom, Φ = −[F(+,+) − F(+,−) − F(−,+) + F(−,−)]/(4h²), where h is the step. The constants were kept for the 24,296 ordered sets of three atoms, the first in the primitive cell, that all lie within that range of one another. They should not depend on the order of the three, and averaging over the orders changed them by 0.31%. They should also sum to zero over any one atom, since moving the whole crystal costs nothing. The cut-off breaks that rule slightly, and restoring it changed them by 0.25%.

#### Widths

A mode decays into two others, or merges with one, at a rate given by the golden rule, and its width is that rate over 2π. The sum runs over a mesh of 320 wave vectors, of which 164 are distinct, with tetrahedra for the conservation of energy. Natural isotopes add a width that doesn't depend on temperature. Widths here are full widths in THz, and a lifetime is τ = 1/(2π × width). These are the optical modes at Γ. The rule fails for a mode that is wider than its frequency, and overstates the isotopes' width in a flat branch. No separate long-range electric term is added to the phonons, so the splitting of longitudinal from transverse optical modes is missing at Γ and rough near it.

| Mode | THz | Width at 100 K | 300 K | 600 K | From isotopes | Lifetime at 300 K (ps) |
| --- | --- | --- | --- | --- | --- | --- |
| 4 | 0.80 | 0.0160 | 0.0522 | 0.1053 | 0.0000 | 3.05 |
| 5 | 0.97 | 0.0086 | 0.0288 | 0.0583 | 0.0000 | 5.53 |
| 6 | 1.14 | 0.0601 | 0.2015 | 0.4091 | 0.0000 | 0.790 |
| 7 | 1.22 | 0.0080 | 0.0278 | 0.0568 | 0.0000 | 5.73 |
| 8 | 1.57 | 0.0144 | 0.0474 | 0.0963 | 0.0001 | 3.35 |
| 9 | 1.84 | 0.0173 | 0.0580 | 0.1180 | 0.0000 | 2.74 |
| 10 | 1.98 | 0.0196 | 0.0687 | 0.1408 | 0.0001 | 2.31 |
| 11 | 1.98 | 0.0586 | 0.1997 | 0.4071 | 0.0000 | 0.797 |
| 12 | 2.06 | 0.0312 | 0.1054 | 0.2146 | 0.0000 | 1.51 |
| 13 | 2.23 | 0.0744 | 0.2426 | 0.4918 | 0.0000 | 0.656 |
| 14 | 2.27 | 0.0491 | 0.1585 | 0.3207 | 0.0001 | 1.00 |
| 15 | 2.38 | 0.0331 | 0.1056 | 0.2135 | 0.0000 | 1.51 |
| 16 | 2.52 | 0.0185 | 0.0612 | 0.1241 | 0.0001 | 2.60 |
| 17 | 2.67 | 0.0195 | 0.0686 | 0.1406 | 0.0002 | 2.31 |
| 18 | 2.82 | 0.0448 | 0.1506 | 0.3070 | 0.0013 | 1.05 |
| 19 | 2.89 | 0.0118 | 0.0413 | 0.0849 | 0.0001 | 3.85 |
| 20 | 2.98 | 0.0373 | 0.1211 | 0.2449 | 0.0002 | 1.31 |
| 21 | 3.30 | 0.0872 | 0.2927 | 0.5962 | 0.0013 | 0.541 |
| 22 | 3.44 | 0.0821 | 0.2494 | 0.5005 | 0.0003 | 0.637 |
| 23 | 3.54 | 0.0532 | 0.1667 | 0.3368 | 0.0003 | 0.953 |
| 24 | 4.10 | 0.1035 | 0.3464 | 0.7029 | 0.0064 | 0.451 |
| 25 | 4.15 | 0.0575 | 0.1786 | 0.3601 | 0.0014 | 0.884 |
| 26 | 4.35 | 0.0952 | 0.3217 | 0.6584 | 0.0009 | 0.493 |
| 27 | 4.43 | 0.1922 | 0.6550 | 1.3401 | 0.0009 | 0.243 |
| 28 | 5.43 | 0.1048 | 0.3511 | 0.7606 | 0.0051 | 0.447 |
| 29 | 5.51 | 0.1145 | 0.3687 | 0.7787 | 0.0011 | 0.430 |
| 30 | 6.02 | 0.1937 | 0.6591 | 1.3435 | 0.0000 | 0.241 |
| 31 | 6.20 | 0.1315 | 0.3916 | 0.7918 | 0.0028 | 0.404 |
| 32 | 6.30 | 0.1857 | 0.5400 | 1.0892 | 0.0022 | 0.294 |
| 33 | 7.41 | 0.2392 | 0.6482 | 1.2870 | 0.0049 | 0.244 |
| 34 | 7.54 | 0.2159 | 0.5937 | 1.1831 | 0.0066 | 0.265 |
| 35 | 9.10 | 0.3794 | 1.2088 | 2.4430 | 0.0006 | 0.132 |
| 36 | 9.55 | 0.0735 | 0.2036 | 0.4089 | 0.0026 | 0.772 |
| 37 | 9.57 | 0.1253 | 0.3714 | 0.7475 | 0.0016 | 0.427 |
| 38 | 10.29 | 0.1329 | 0.3714 | 0.7394 | 0.0005 | 0.428 |
| 39 | 10.39 | 0.3760 | 1.1253 | 2.2570 | 0.0008 | 0.141 |
| 40 | 10.63 | 0.1532 | 0.4150 | 0.8229 | 0.0009 | 0.383 |
| 41 | 11.01 | 0.2482 | 0.5899 | 1.1494 | 0.0065 | 0.267 |
| 42 | 11.93 | 0.1574 | 0.4285 | 0.8491 | 0.0024 | 0.369 |
| 43 | 12.00 | 0.2176 | 0.5417 | 1.0598 | 0.0038 | 0.292 |
| 44 | 12.37 | 0.2429 | 0.5772 | 1.1223 | 0.0007 | 0.275 |
| 45 | 14.15 | 0.0629 | 0.1563 | 0.3073 | 0.0000 | 1.02 |
| 46 | 14.42 | 0.0635 | 0.1504 | 0.2939 | 0.0494 | 0.797 |
| 47 | 15.59 | 0.0674 | 0.1381 | 0.2617 | 0.0110 | 1.07 |
| 48 | 16.02 | 0.0524 | 0.1138 | 0.2186 | 0.0024 | 1.37 |
| 49 | 19.16 | 0.6570 | 2.5611 | 5.5215 | 0.0000 | 0.0621 |
| 50 | 19.24 | 0.4574 | 1.9879 | 4.3378 | 0.0188 | 0.0793 |
| 51 | 24.69 | 2.4227 | 5.0442 | 9.4520 | 0.0654 | 0.0311 |
| 52 | 24.99 | 2.6674 | 5.3988 | 10.0053 | 0.0000 | 0.0295 |
| 53 | 26.84 | 0.2743 | 0.4975 | 0.8979 | 0.2888 | 0.202 |
| 54 | 26.93 | 0.3151 | 0.5728 | 1.0347 | 0.0625 | 0.251 |
| 55 | 31.10 | 0.0946 | 0.1498 | 0.2561 | the rule fails | none |
| 56 | 31.11 | 0.1059 | 0.1676 | 0.2863 | 1.2056 | 0.116 |
| 57 | 106.59 | 0.1042 | 0.4181 | 0.8960 | the rule fails | none |
| 58 | 106.61 | 0.1272 | 0.5098 | 1.0921 | the rule fails | none |
| 59 | 108.29 | 0.3409 | 0.8152 | 1.5357 | the rule fails | none |
| 60 | 108.29 | 0.4275 | 1.0195 | 1.9193 | the rule fails | none |

Over the whole mesh at 300 K, with the branches numbered by frequency and the means weighted by heat capacity:

| Branch | Mean THz | Heat capacity (kJ/(m³ K)) | Mean speed (km/s) | Mean width (THz) | Particle conductivity (mW/(m K)) |
| --- | --- | --- | --- | --- | --- |
| 1 | 0.81 | 41.9 | 0.850 | 0.0305 | 127.7 |
| 2 | 0.92 | 42.5 | 0.877 | 0.0279 | 134.0 |
| 3 | 1.08 | 42.4 | 0.718 | 0.0319 | 73.8 |
| 4 | 1.18 | 42.5 | 0.667 | 0.0417 | 38.4 |
| 5 | 1.33 | 42.5 | 0.583 | 0.0479 | 23.7 |
| 6 | 1.47 | 42.5 | 0.518 | 0.0528 | 16.7 |
| 7 | 1.62 | 42.4 | 0.480 | 0.0538 | 12.4 |
| 8 | 1.72 | 42.4 | 0.387 | 0.0514 | 8.3 |
| 9 | 1.89 | 42.3 | 0.545 | 0.0647 | 14.5 |
| 10 | 2.02 | 42.3 | 0.378 | 0.0629 | 6.9 |
| 11 | 2.11 | 42.3 | 0.478 | 0.0804 | 8.0 |
| 12 | 2.24 | 42.2 | 0.518 | 0.0735 | 9.8 |
| 13 | 2.43 | 42.1 | 0.406 | 0.1127 | 4.6 |
| 14 | 2.56 | 42.1 | 0.435 | 0.0950 | 6.6 |
| 15 | 2.66 | 42.0 | 0.505 | 0.1012 | 7.4 |
| 16 | 2.80 | 42.0 | 0.443 | 0.1035 | 6.1 |
| 17 | 2.90 | 41.9 | 0.384 | 0.1313 | 4.0 |
| 18 | 3.02 | 41.9 | 0.453 | 0.1315 | 4.9 |
| 19 | 3.15 | 41.8 | 0.509 | 0.1199 | 6.3 |
| 20 | 3.31 | 41.7 | 0.520 | 0.1558 | 5.0 |
| 21 | 3.49 | 41.6 | 0.395 | 0.1462 | 3.0 |
| 22 | 3.66 | 41.5 | 0.373 | 0.1472 | 2.5 |
| 23 | 3.90 | 41.3 | 0.464 | 0.2200 | 2.8 |
| 24 | 4.04 | 41.2 | 0.409 | 0.2497 | 2.0 |
| 25 | 4.31 | 41.0 | 0.553 | 0.3800 | 3.0 |
| 26 | 4.58 | 40.8 | 0.721 | 0.3797 | 3.7 |
| 27 | 5.24 | 40.2 | 1.611 | 0.4422 | 36.2 |
| 28 | 5.48 | 40.0 | 0.301 | 0.4226 | 0.8 |
| 29 | 5.99 | 39.5 | 0.522 | 0.3886 | 4.8 |
| 30 | 6.33 | 39.2 | 0.366 | 0.4202 | 0.9 |
| 31 | 7.08 | 38.4 | 1.308 | 0.6134 | 21.7 |
| 32 | 7.36 | 38.1 | 1.097 | 0.6348 | 13.7 |
| 33 | 7.95 | 37.3 | 1.441 | 0.5965 | 15.2 |
| 34 | 8.43 | 36.7 | 1.814 | 0.6222 | 27.0 |
| 35 | 9.15 | 35.8 | 1.498 | 0.5120 | 17.5 |
| 36 | 9.59 | 35.2 | 0.693 | 0.3486 | 3.9 |
| 37 | 10.03 | 34.6 | 0.894 | 0.5271 | 3.9 |
| 38 | 10.38 | 34.1 | 1.029 | 0.7014 | 4.6 |
| 39 | 10.83 | 33.4 | 0.797 | 0.5413 | 3.5 |
| 40 | 11.09 | 33.0 | 0.821 | 0.4968 | 3.0 |
| 41 | 11.59 | 32.3 | 1.176 | 0.5236 | 6.5 |
| 42 | 11.91 | 31.8 | 0.962 | 0.5479 | 3.7 |
| 43 | 12.73 | 30.5 | 1.253 | 0.5317 | 5.8 |
| 44 | 13.32 | 29.6 | 1.295 | 0.4617 | 9.4 |
| 45 | 14.34 | 28.0 | 0.293 | 0.1690 | 0.9 |
| 46 | 14.42 | 27.9 | 0.182 | 0.1815 | 0.3 |
| 47 | 15.49 | 26.2 | 0.152 | 0.1706 | 0.2 |
| 48 | 15.73 | 25.8 | 0.711 | 0.1663 | 6.5 |
| 49 | 20.22 | 19.0 | 2.283 | 2.8649 | 2.5 |
| 50 | 20.33 | 18.8 | 2.348 | 2.9147 | 2.6 |
| 51 | 23.90 | 14.2 | 1.880 | 3.6847 | 1.1 |
| 52 | 24.07 | 14.0 | 1.919 | 3.8773 | 1.1 |
| 53 | 26.74 | 11.1 | 0.187 | 0.9254 | 0.0 |
| 54 | 26.82 | 11.1 | 0.213 | 1.0396 | 0.1 |
| 55 | 31.04 | 7.4 | 0.090 | the rule fails | 0.0 |
| 56 | 31.15 | 7.4 | 0.149 | 0.9772 | 0.0 |
| 57 | 106.75 | 0.0 | 0.269 | the rule fails | 0.0 |
| 58 | 106.79 | 0.0 | 0.312 | the rule fails | 0.0 |
| 59 | 108.25 | 0.0 | 0.120 | the rule fails | 0.0 |
| 60 | 108.28 | 0.0 | 0.140 | the rule fails | 0.0 |

The heat capacity comes to 1.94 MJ/(m³ K), and the last column to 0.734 W/(m K). The mean mode moves at 0.73 km/s and has a width of 0.38 THz, against a mean spacing between branches of 108.36/60 = 1.8 THz. Weighted by the particle conductivity, the median speed is 1.36 km/s, the median lifetime 4.1 ps and the median mean free path 3.3 nm.

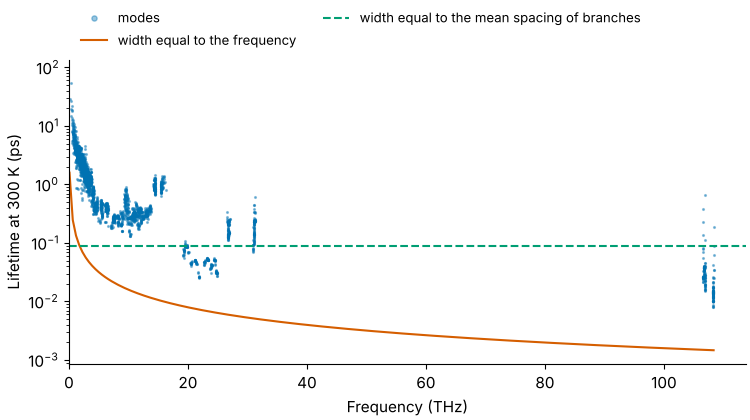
The lifetimes at 300 K of 2,500 modes of S72, picked at random from the mesh's distinct wave vectors. Modes below the dashed line overlap their neighbours, as do some above it where branches crowd. Below the solid line a mode would hardly oscillate, and none of those drawn lies there. The short lifetimes in flat branches from 31.1 THz up are probably artefacts of the rule for isotopes, which fails there.

#### The conductivity

Conductivities are in W/(m K). x, y and z are the Cartesian axes in which the conventional cell's unit vectors are a = (1.000, 0.000, 0.000), b = (−0.012, 1.000, 0.000), c = (−0.062, −0.011, 0.998).

| T (K) | xx | yy | zz | yz | xz | xy | Mean as particles | Mean between branches | Mean in total | Width ÷ frequency, capped at 100%, mean by heat capacity |
| --- | --- | --- | --- | --- | --- | --- | --- | --- | --- | --- |
| 50 | 7.198 | 2.672 | 2.739 | −0.350 | −0.081 | 0.116 | 4.139 | 0.064 | 4.203 | 0.5% |
| 100 | 3.936 | 1.264 | 1.297 | −0.129 | −0.028 | 0.043 | 2.004 | 0.161 | 2.165 | 1.4% |
| 150 | 3.026 | 0.930 | 0.921 | −0.073 | −0.022 | 0.016 | 1.383 | 0.242 | 1.626 | 2.3% |
| 200 | 2.547 | 0.787 | 0.758 | −0.049 | −0.020 | 0.001 | 1.067 | 0.298 | 1.364 | 3.2% |
| 300 | 2.024 | 0.650 | 0.614 | −0.027 | −0.020 | −0.015 | 0.734 | 0.362 | 1.096 | 5.0% |
| 400 | 1.736 | 0.583 | 0.550 | −0.017 | −0.021 | −0.024 | 0.558 | 0.398 | 0.956 | 6.8% |
| 500 | 1.553 | 0.544 | 0.516 | −0.010 | −0.022 | −0.029 | 0.450 | 0.421 | 0.871 | 8.6% |
| 600 | 1.427 | 0.521 | 0.495 | −0.006 | −0.023 | −0.032 | 0.377 | 0.437 | 0.814 | 10.3% |
| 750 | 1.297 | 0.501 | 0.477 | −0.001 | −0.025 | −0.035 | 0.303 | 0.456 | 0.758 | 12.9% |
| 900 | 1.208 | 0.492 | 0.467 | 0.003 | −0.026 | −0.038 | 0.253 | 0.469 | 0.722 | 15.5% |

At 300 K the principal values are 0.599, 0.665 and 2.02, and the terms between branches give 33% of the mean. From 300 to 600 K the mean goes as T to the power −0.43, where particles with a classical heat capacity would give −1. The value at 50 K hangs on few modes, and is the least sure.

With the heat capacity C, the mean conductivity gives the diffusivity κ/C, which sets how fast a change of temperature spreads, and the effusivity √(κC), which sets how much heat a surface takes up.

| T (K) | κ (W/(m K)) | C (MJ/(m³ K)) | Diffusivity (mm²/s) | Effusivity (W √s/(m² K)) |
| --- | --- | --- | --- | --- |
| 100 | 2.17 | 1.20 | 1.81 | 1610 |
| 300 | 1.10 | 1.94 | 0.564 | 1460 |
| 600 | 0.814 | 2.23 | 0.364 | 1350 |

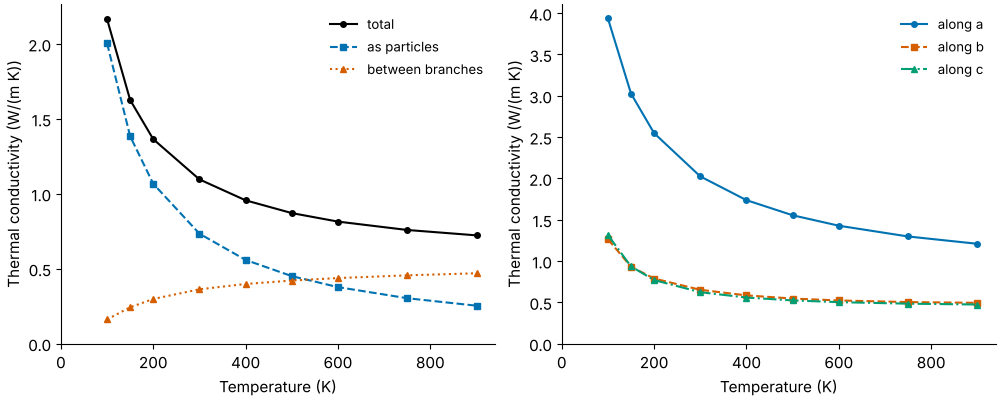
The lattice's thermal conductivity of S72, from the first run (on a mesh, with Lorentzian lines), as the mean over directions with its two parts (left), and in total along the conventional cell's axes (right).

#### Which phonons carry it

| Frequency (THz) | Particle conductivity at 300 K (mW/(m K)) |
| --- | --- |
| 0.00 to 5.42 | 572.2 |
| 5.42 to 10.84 | 116.6 |
| 10.84 to 16.26 | 36.7 |
| 16.26 to 21.67 | 5.8 |
| 21.67 to 27.09 | 2.3 |
| 27.09 to 32.51 | 0.0 |
| 32.51 to 37.93 | 0.0 |
| 37.93 to 43.35 | 0.0 |
| 43.35 to 48.77 | 0.0 |
| 48.77 to 54.18 | 0.0 |
| 54.18 to 59.60 | 0.0 |
| 59.60 to 65.02 | 0.0 |
| 65.02 to 70.44 | 0.0 |
| 70.44 to 75.86 | 0.0 |
| 75.86 to 81.28 | 0.0 |
| 81.28 to 86.69 | 0.0 |
| 86.69 to 92.11 | 0.0 |
| 92.11 to 97.53 | 0.0 |
| 97.53 to 102.95 | 0.0 |
| 102.95 to 108.37 | 0.0 |

| Mean free path up to (nm) | Share of the particle conductivity |
| --- | --- |
| 0.12 | 0.3% |
| 0.24 | 2.1% |
| 0.48 | 6.6% |
| 0.96 | 14.9% |
| 1.9 | 37.6% |
| 3.9 | 52.0% |
| 7.7 | 64.7% |
| 15 | 79.3% |
| 31 | 88.9% |
| 62 | 95.0% |
| 124 | 97.4% |

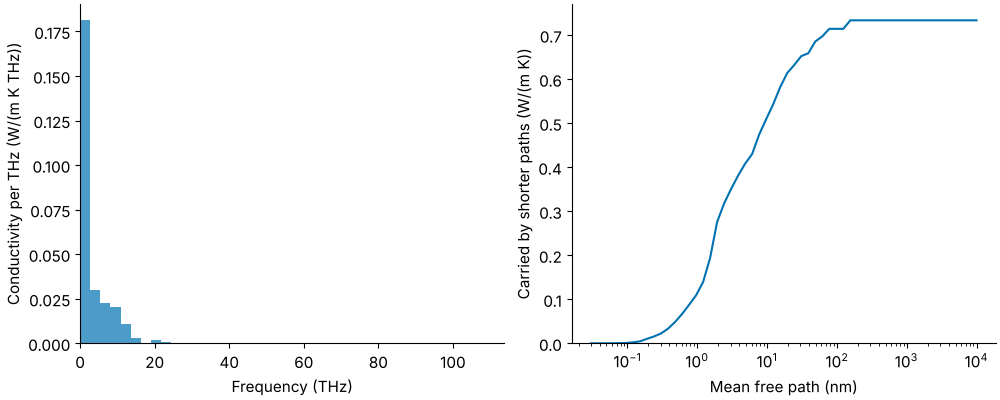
Which phonons of S72 carry the particle part of the conductivity at 300 K, by frequency (left) and accumulated over mean free path (right). Half of it comes from under 1.2 THz, and half from paths shorter than 3.3 nm.

Walls a distance L apart add a rate of about v/L to each mode. This is the mean conductivity with them, taking the terms between branches as unchanged, beside that of an isotopically pure crystal.

| T (K) | Large crystal | L = 10 nm | L = 30 nm | L = 100 nm | L = 1,000 nm | No isotopes |
| --- | --- | --- | --- | --- | --- | --- |
| 100 | 2.17 | 0.916 | 1.30 | 1.69 | 2.07 | 2.17 |
| 300 | 1.10 | 0.839 | 0.949 | 1.03 | 1.09 | 1.10 |
| 600 | 0.814 | 0.725 | 0.768 | 0.795 | 0.812 | 0.815 |

#### Convergence

At 300 K, as means over directions in W/(m K):

| Run | Wave vectors | Range of the constants (Å) | As particles | Between branches | Total |
| --- | --- | --- | --- | --- | --- |
| Main | 320 | 5.73 | 0.734 | 0.362 | 1.096 |
| Coarser mesh | 126 | 5.73 | 0.671 | 0.354 | 1.024 |
| Coarser mesh and shorter range | 126 | 4.70 | 0.678 | 0.356 | 1.034 |

The runs' differences give an error bar on the mean at 300 K. Where the finer mesh gives more, what a mesh misses is taken to go as its spacing.

| Source | Arithmetic | Change (W/(m K)) |
| --- | --- | --- |
| Mesh, carried on to an endless one | (1.096 − 1.024)/(∛(320/126) − 1) | 0.198 |
| Range of the constants | 1.034 − 1.024 | 0.010 |

The root of the sum of their squares is 0.198 W/(m K).

A finite mesh misses the longest sound waves, and relaxation times treat collisions that keep the crystal momentum as if they resisted the flow. Both tend to make the value too low, and leaving out four-phonon scattering and defects makes it too high.

### The polymorph's values

At 300 K the mean is 1.10 ± 0.20 W/(m K). That bar is the mean's alone, and covers the mesh and the range of the third-order constants, but those constants weren't tested against DFT for S72. It doesn't cover the harmonic supercell's size, four-phonon scattering, the shift of frequencies with temperature or defects, which may matter more.

At 300 K S72 conducts 2.02, 0.651 and 0.622 W/(m K) along its conventional axes a, b and c. Half of its particle part comes from mean free paths under 3.3 nm, and grains of 30 nm would bring the mean down to 0.949 W/(m K).

With the force constants interpolated between the supercell's own wave vectors, S72 has imaginary modes down to 0.23i THz, which are left out of any sum that meets them. At q = (0, 1/10, 1/10) in the conventional cell's reciprocal axes, interpolation gives 0.23i THz, and a supercell that holds that wave vector gives 0.21 THz. So that mode is an artefact of the interpolation. In S72 50% of the rms force at 100 K isn't harmonic, so its values at that temperature and above are rough. No separate long-range electric term is added to the phonons, so the splitting of longitudinal from transverse optical modes is missing at Γ and rough near it. The values are for a perfect crystal, and assume that the phase survives at each temperature.



Further known sources of error: the mesh of k-points or wave vectors.

## Powder patterns and thermal motion of polymorph S72

DFT here is VASP in r²SCAN+rVV10.

The phonons here are calculated in the learned interatomic potential that was used for the structure search.

A powder pattern is how a laboratory would recognise the phase. The lines' places follow from the cell by Bragg's law, λ = 2d sin θ, and their strengths from the structure factor F = Σ f·exp(−2π² g·U·g)·exp(2πi g·r), summed over the atoms. Here g is the reciprocal vector of length 1/d, r an atom's place, U its tensor of mean square displacements, and f its scattering strength. For X-rays f starts at the atomic number and falls with sin θ/λ, and for neutrons it's a fixed length, which doesn't grow with the atomic number. Both come from standard tables for neutral, natural atoms. The wavelength is set to λ = 1.5406 Å (copper Kα₁) throughout.

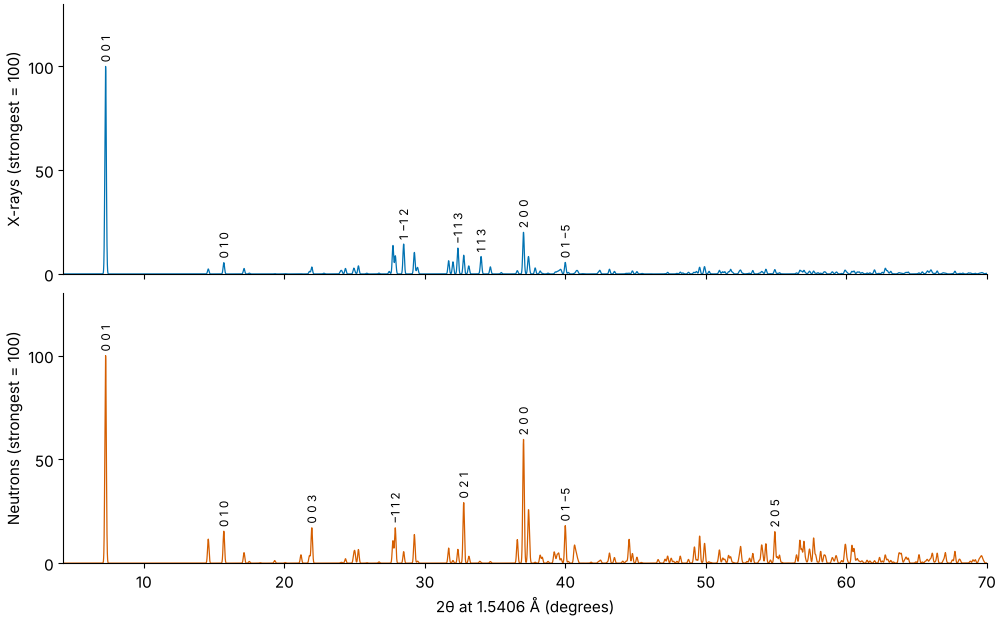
The calculated powder pattern of S72, for X-rays (top) and neutrons (bottom). Lines are given a full width of 0.12°, and some strong peaks are labelled, in the conventional cell of S72, by the reflection that adds the most at their top.

### Polymorph S72

DFT's static cell, in P-1, has a = 4.785, b = 5.622 and c = 12.084 Å, with α = 91.8°, β = 93.5° and γ = 90.4°. The thermal strain comes from the learned potential's phonons in twelve strained cells. To first order it is the elastic compliance times Σ E·γ/V, where E is a mode's energy with its zero-point part, γ its Grüneisen tensor and V the volume. At 300 K that gives 1.56%, 0.40% and 0.61% along a, b and c. The cell then has a = 4.859, b = 5.644 and c = 12.157 Å, with α = 91.6°, β = 93.1° and γ = 90.8°, which is 2.6% larger in volume. The fractional coordinates are left as DFT's.

#### Thermal motion

An atom of mass m has U = Σ E·e·e*/(m·ω²), averaged over the mesh's wave vectors and summed over the branches, where E is a mode's energy with its zero-point part and e the atom's part of its eigenvector. These come from the learned potential's harmonic phonons, on a mesh of 14×12×6. A finite mesh misses a little of the longest waves' motion. At 300 K the distinct sites have the following, in Å², with B = 8π²U for the mean.

| Element and Wyckoff letter | x | y | z | Least U | Middle | Greatest | Mean U | B |
| --- | --- | --- | --- | --- | --- | --- | --- | --- |
| H i | 0.3433 | 0.1199 | 0.6397 | 0.0287 | 0.0315 | 0.0521 | 0.0375 | 2.96 |
| H i | 0.1456 | 0.7734 | 0.3779 | 0.0333 | 0.0399 | 0.0532 | 0.0421 | 3.33 |
| O i | 0.1961 | 0.0001 | 0.6233 | 0.0148 | 0.0248 | 0.0349 | 0.0249 | 1.96 |
| O i | 0.3143 | 0.6835 | 0.3639 | 0.0181 | 0.0320 | 0.0388 | 0.0296 | 2.34 |
| O i | 0.7192 | 0.9076 | 0.8096 | 0.0145 | 0.0152 | 0.0177 | 0.0158 | 1.25 |
| O i | 0.7701 | 0.8003 | 0.1442 | 0.0159 | 0.0163 | 0.0169 | 0.0164 | 1.29 |
| K i | 0.2998 | 0.2255 | 0.4332 | 0.0176 | 0.0258 | 0.0332 | 0.0256 | 2.02 |
| Au i | 0.7447 | 0.8413 | 0.9774 | 0.0128 | 0.0143 | 0.0148 | 0.0140 | 1.10 |
| Pb i | 0.7263 | 0.3172 | 0.8284 | 0.0123 | 0.0169 | 0.0207 | 0.0167 | 1.31 |
| Pb i | 0.7838 | 0.1798 | 0.2101 | 0.0139 | 0.0148 | 0.0164 | 0.0150 | 1.19 |

| T (K) | Mean U of H | Mean U of O | Mean U of K | Mean U of Au | Mean U of Pb |
| --- | --- | --- | --- | --- | --- |
| 0 | 0.0192 | 0.0047 | 0.0043 | 0.0013 | 0.0014 |
| 100 | 0.0240 | 0.0089 | 0.0094 | 0.0048 | 0.0054 |
| 200 | 0.0315 | 0.0151 | 0.0173 | 0.0094 | 0.0106 |
| 300 | 0.0398 | 0.0217 | 0.0256 | 0.0140 | 0.0158 |
| 400 | 0.0487 | 0.0284 | 0.0339 | 0.0186 | 0.0211 |
| 600 | 0.0675 | 0.0421 | 0.0506 | 0.0278 | 0.0316 |
| 900 | 0.0971 | 0.0629 | 0.0758 | 0.0417 | 0.0474 |

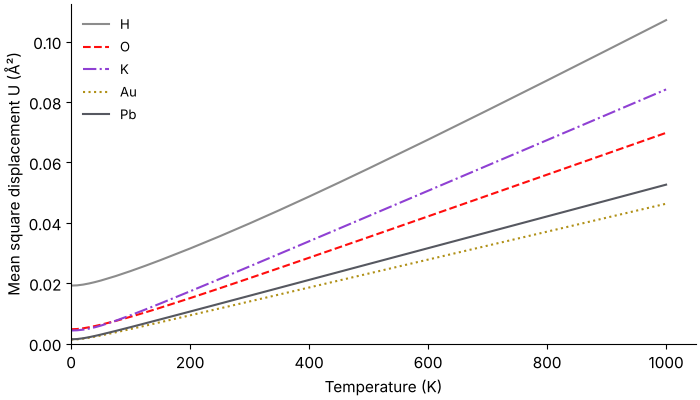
The harmonic mean square displacement along one direction in S72, averaged over directions and over each element's atoms. What remains at 0 K is zero-point motion.

#### The strongest X-ray line, worked through

For 0 0 1, d = 12.1348 Å, so 2θ = 7.28° and sin θ/λ = 0.0412 per Å. Each element's sum is over its atoms in the calculated cell of 20, and holds their phases and thermal factors.

| Element | f (electrons) | Sum, real part | Imaginary part |
| --- | --- | --- | --- |
| H | 0.97 | −2.704 | 0.000 |
| O | 7.86 | −0.773 | 0.000 |
| K | 18.43 | −1.820 | 0.000 |
| Au | 78.26 | 1.976 | 0.000 |
| Pb | 81.13 | 1.438 | 0.000 |

Adding f times each sum gives |F| = 229.1 electrons. The line's strength is |F|² times the number of equivalent reflections, 2, times the Lorentz and polarisation factor (1 + cos²2θ)/(sin²θ·cos θ) = 493.3. Neutrons have the same form without the factor 1 + cos²2θ.

#### Lines

From 2θ = 3.1° to 70°, 152 distinct reflections reach 1% of the strongest for X-rays or for neutrons. These are the 150 strongest. Reflections that overlap are listed apart.

| h k l | d (Å) | 2θ (°) | Equivalents | X-ray F (electrons) | X-ray strength (strongest = 100) | Neutron F (fm) | Neutron strength (strongest = 100) |
| --- | --- | --- | --- | --- | --- | --- | --- |
| 0 0 1 | 12.1348 | 7.28 | 2 | 229.1 | 100.0 | 27.5 | 100.0 |
| 0 0 2 | 6.0674 | 14.59 | 2 | 71.7 | 2.4 | 18.7 | 11.6 |
| 0 1 0 | 5.6417 | 15.69 | 2 | 116.3 | 5.5 | 23.2 | 15.4 |
| 0 1 −1 | 5.1714 | 17.13 | 2 | 88.4 | 2.6 | 14.5 | 5.1 |
| 1 0 −1 | 4.5923 | 19.31 | 2 | 25.3 | 0.2 | 8.1 | 1.2 |
| 0 1 −2 | 4.1904 | 21.19 | 2 | 17.7 | 0.1 | 15.9 | 4.0 |
| 0 1 2 | 4.0752 | 21.79 | 2 | 77.7 | 1.2 | 15.4 | 3.6 |
| 0 0 3 | 4.0449 | 21.96 | 2 | 128.6 | 3.3 | 33.8 | 17.0 |
| 1 −1 0 | 3.7055 | 24.00 | 2 | 83.3 | 1.2 | 3.8 | 0.2 |
| 1 0 2 | 3.6920 | 24.09 | 2 | 90.0 | 1.3 | 5.3 | 0.3 |
| 1 1 0 | 3.6522 | 24.35 | 2 | 127.6 | 2.6 | 13.2 | 2.1 |
| −1 1 1 | 3.5673 | 24.94 | 2 | 127.5 | 2.5 | 17.3 | 3.5 |
| 1 1 −1 | 3.5558 | 25.02 | 2 | 76.5 | 0.9 | 20.5 | 4.9 |
| 1 −1 1 | 3.5209 | 25.27 | 2 | 161.0 | 3.9 | 24.1 | 6.6 |
| 0 1 3 | 3.2447 | 27.47 | 2 | 98.1 | 1.2 | 0.2 | 0.0 |
| 1 1 −2 | 3.2143 | 27.73 | 2 | 332.8 | 13.7 | 33.6 | 10.7 |
| −1 1 2 | 3.1958 | 27.89 | 2 | 218.5 | 5.8 | 41.0 | 15.8 |
| 1 0 −3 | 3.1939 | 27.91 | 2 | 157.2 | 3.0 | 11.3 | 1.2 |
| 1 −1 2 | 3.1299 | 28.49 | 2 | 351.2 | 14.4 | 24.8 | 5.5 |
| 1 1 2 | 3.0502 | 29.26 | 2 | 306.6 | 10.4 | 40.1 | 13.8 |
| 1 0 3 | 3.0265 | 29.49 | 2 | 158.0 | 2.7 | 10.5 | 0.9 |
| 0 2 0 | 2.8209 | 31.69 | 2 | 262.2 | 6.4 | 31.4 | 7.3 |
| 1 1 −3 | 2.7943 | 32.00 | 2 | 253.2 | 5.8 | 13.3 | 1.3 |
| −1 1 3 | 2.7648 | 32.36 | 2 | 354.3 | 11.1 | 16.6 | 2.0 |
| 0 2 −1 | 2.7647 | 32.36 | 2 | 121.5 | 1.3 | 25.7 | 4.7 |
| 0 2 1 | 2.7308 | 32.77 | 2 | 323.1 | 9.0 | 64.8 | 29.1 |
| 0 1 −4 | 2.7036 | 33.11 | 2 | 141.2 | 1.7 | 8.5 | 0.5 |
| 1 −1 3 | 2.7010 | 33.14 | 2 | 168.1 | 2.4 | 20.7 | 2.9 |
| 1 1 3 | 2.6342 | 34.01 | 2 | 320.9 | 8.2 | 4.8 | 0.1 |
| 0 2 −2 | 2.5857 | 34.66 | 2 | 211.2 | 3.4 | 11.1 | 0.8 |
| 1 −2 0 | 2.4543 | 36.58 | 2 | 153.2 | 1.6 | 44.7 | 11.3 |
| 0 0 5 | 2.4270 | 37.01 | 2 | 335.3 | 7.4 | 56.4 | 17.7 |
| 2 0 0 | 2.4258 | 37.03 | 2 | 427.4 | 12.1 | 85.4 | 40.5 |
| 1 2 0 | 2.4233 | 37.07 | 2 | 136.3 | 1.2 | 24.5 | 3.3 |
| −1 2 1 | 2.4072 | 37.33 | 2 | 107.4 | 0.7 | 15.9 | 1.4 |
| 2 0 −1 | 2.4042 | 37.37 | 2 | 302.5 | 5.9 | 62.7 | 21.5 |
| 1 −2 1 | 2.4040 | 37.38 | 2 | 141.3 | 1.3 | 4.1 | 0.1 |
| 1 2 −1 | 2.4001 | 37.44 | 2 | 152.6 | 1.5 | 35.5 | 6.8 |
| −1 1 4 | 2.3748 | 37.85 | 2 | 214.6 | 2.9 | 9.2 | 0.5 |
| 2 0 1 | 2.3541 | 38.20 | 2 | 87.8 | 0.5 | 14.5 | 1.1 |
| 1 2 1 | 2.3533 | 38.21 | 2 | 125.8 | 1.0 | 23.0 | 2.8 |
| 0 2 −3 | 2.3447 | 38.36 | 2 | 76.3 | 0.4 | 23.3 | 2.8 |
| 2 0 −2 | 2.2962 | 39.20 | 2 | 4.7 | 0.0 | 31.7 | 5.0 |
| 1 2 −2 | 2.2913 | 39.29 | 2 | 126.8 | 0.9 | 18.1 | 1.6 |
| 0 2 3 | 2.2841 | 39.42 | 2 | 135.8 | 1.1 | 27.3 | 3.7 |
| −1 2 2 | 2.2779 | 39.53 | 2 | 147.9 | 1.3 | 30.2 | 4.5 |
| 1 −2 2 | 2.2725 | 39.63 | 2 | 155.3 | 1.4 | 4.6 | 0.1 |
| 1 1 4 | 2.2685 | 39.70 | 2 | 160.9 | 1.5 | 20.7 | 2.1 |
| 0 1 −5 | 2.2524 | 40.00 | 2 | 315.9 | 5.6 | 61.3 | 18.1 |
| −2 1 1 | 2.2189 | 40.63 | 2 | 41.1 | 0.1 | 27.3 | 3.5 |
| 2 1 0 | 2.2168 | 40.67 | 2 | 56.4 | 0.2 | 34.2 | 5.5 |
| 1 2 2 | 2.2117 | 40.77 | 2 | 115.2 | 0.7 | 30.5 | 4.3 |
| 0 1 5 | 2.2072 | 40.85 | 2 | 141.8 | 1.1 | 18.2 | 1.5 |
| 1 2 −3 | 2.1274 | 42.46 | 2 | 175.8 | 1.5 | 11.7 | 0.6 |
| 2 1 −2 | 2.1243 | 42.52 | 2 | 24.0 | 0.0 | 16.1 | 1.1 |
| 0 2 −4 | 2.0952 | 43.14 | 2 | 163.7 | 1.3 | 27.9 | 3.3 |
| 1 −2 3 | 2.0951 | 43.14 | 2 | 146.3 | 1.0 | 19.2 | 1.6 |
| 1 1 −5 | 2.0789 | 43.50 | 2 | 162.2 | 1.2 | 25.4 | 2.7 |
| 1 2 3 | 2.0333 | 44.52 | 2 | 52.2 | 0.1 | 37.8 | 5.7 |
| 2 0 3 | 2.0319 | 44.56 | 2 | 75.3 | 0.2 | 39.6 | 6.2 |
| 0 0 6 | 2.0225 | 44.78 | 2 | 183.9 | 1.5 | 34.2 | 4.6 |
| 1 −1 5 | 2.0088 | 45.10 | 2 | 161.4 | 1.1 | 27.0 | 2.8 |
| 2 0 −4 | 1.9473 | 46.60 | 2 | 7.5 | 0.0 | 21.6 | 1.7 |
| 2 −1 3 | 1.9280 | 47.10 | 2 | 60.1 | 0.1 | 22.9 | 1.9 |
| 0 1 −6 | 1.9210 | 47.28 | 2 | 142.3 | 0.8 | 30.8 | 3.4 |
| −1 2 4 | 1.9112 | 47.54 | 2 | 22.1 | 0.0 | 25.8 | 2.4 |
| 0 1 6 | 1.8872 | 48.18 | 2 | 156.1 | 0.9 | 31.1 | 3.4 |
| 2 −2 0 | 1.8527 | 49.14 | 2 | 126.4 | 0.6 | 19.9 | 1.3 |
| 0 3 1 | 1.8506 | 49.20 | 2 | 103.6 | 0.4 | 45.9 | 7.1 |
| 2 0 4 | 1.8460 | 49.33 | 2 | 173.4 | 1.0 | 10.2 | 0.3 |
| 2 1 −4 | 1.8442 | 49.38 | 2 | 79.1 | 0.2 | 20.2 | 1.4 |
| −2 2 1 | 1.8379 | 49.56 | 2 | 296.3 | 3.0 | 57.9 | 11.1 |
| −2 1 4 | 1.8372 | 49.58 | 2 | 80.4 | 0.2 | 24.7 | 2.0 |
| 2 2 0 | 1.8261 | 49.90 | 2 | 283.6 | 2.7 | 42.4 | 5.9 |
| 2 −2 1 | 1.8251 | 49.93 | 2 | 163.2 | 0.9 | 34.8 | 4.0 |
| 0 2 5 | 1.8149 | 50.23 | 2 | 185.6 | 1.1 | 4.5 | 0.1 |
| −1 1 6 | 1.7930 | 50.89 | 2 | 78.4 | 0.2 | 18.3 | 1.1 |
| 2 2 1 | 1.7902 | 50.97 | 2 | 229.0 | 1.7 | 43.8 | 6.1 |
| 0 3 2 | 1.7823 | 51.22 | 2 | 112.5 | 0.4 | 25.6 | 2.1 |
| 2 2 −2 | 1.7779 | 51.35 | 2 | 184.8 | 1.1 | 24.3 | 1.9 |
| 2 −1 4 | 1.7692 | 51.62 | 2 | 181.7 | 1.0 | 34.4 | 3.7 |
| 2 0 −5 | 1.7647 | 51.76 | 2 | 264.5 | 2.2 | 31.3 | 3.0 |
| 1 −3 1 | 1.7455 | 52.38 | 2 | 155.8 | 0.7 | 27.3 | 2.3 |
| −1 3 1 | 1.7423 | 52.48 | 2 | 234.3 | 1.7 | 49.6 | 7.4 |
| 1 −2 5 | 1.7228 | 53.12 | 2 | 34.0 | 0.0 | 27.3 | 2.2 |
| 1 3 1 | 1.7161 | 53.34 | 2 | 237.9 | 1.6 | 39.9 | 4.7 |
| 2 2 −3 | 1.7026 | 53.80 | 2 | 114.9 | 0.4 | 21.7 | 1.4 |
| 1 3 −2 | 1.6976 | 53.97 | 2 | 187.3 | 1.0 | 52.1 | 7.8 |
| 1 −3 2 | 1.6951 | 54.06 | 2 | 140.4 | 0.6 | 31.4 | 2.8 |
| 2 1 −5 | 1.6888 | 54.27 | 2 | 241.0 | 1.6 | 53.7 | 8.2 |
| −2 1 5 | 1.6796 | 54.60 | 2 | 65.7 | 0.1 | 23.0 | 1.5 |
| 1 2 5 | 1.6724 | 54.85 | 2 | 106.8 | 0.3 | 20.7 | 1.2 |
| 2 0 5 | 1.6706 | 54.91 | 2 | 267.3 | 1.9 | 71.8 | 14.5 |
| 0 2 −6 | 1.6658 | 55.09 | 2 | 97.4 | 0.3 | 33.1 | 3.1 |
| 1 0 −7 | 1.6615 | 55.24 | 2 | 150.9 | 0.6 | 37.2 | 3.9 |
| 2 2 3 | 1.6286 | 56.46 | 2 | 129.6 | 0.4 | 38.4 | 4.0 |
| 0 2 6 | 1.6223 | 56.69 | 2 | 263.3 | 1.8 | 63.8 | 10.9 |
| 0 3 −4 | 1.6188 | 56.83 | 2 | 183.6 | 0.8 | 47.9 | 6.1 |
| 2 −1 5 | 1.6148 | 56.98 | 2 | 259.5 | 1.7 | 62.1 | 10.2 |
| −1 3 3 | 1.6118 | 57.10 | 2 | 141.3 | 0.5 | 25.2 | 1.7 |
| 1 0 7 | 1.6049 | 57.37 | 2 | 210.7 | 1.1 | 44.4 | 5.2 |
| 1 1 −7 | 1.6033 | 57.43 | 2 | 128.3 | 0.4 | 31.7 | 2.6 |
| −2 2 4 | 1.5979 | 57.64 | 2 | 112.3 | 0.3 | 30.1 | 2.4 |
| 2 0 −6 | 1.5970 | 57.68 | 2 | 217.3 | 1.2 | 62.6 | 10.2 |
| 1 2 −6 | 1.5935 | 57.82 | 2 | 112.3 | 0.3 | 38.5 | 3.8 |
| −1 1 7 | 1.5845 | 58.17 | 2 | 124.1 | 0.4 | 47.0 | 5.7 |
| 0 3 4 | 1.5788 | 58.41 | 2 | 194.8 | 0.9 | 36.5 | 3.4 |
| 1 3 3 | 1.5762 | 58.51 | 2 | 185.7 | 0.8 | 35.0 | 3.1 |
| 2 −2 4 | 1.5650 | 58.97 | 2 | 167.3 | 0.6 | 25.4 | 1.6 |
| −1 2 6 | 1.5634 | 59.04 | 2 | 161.6 | 0.6 | 25.8 | 1.7 |
| 1 −2 6 | 1.5582 | 59.25 | 2 | 148.5 | 0.5 | 32.4 | 2.6 |
| −3 1 1 | 1.5568 | 59.31 | 2 | 117.9 | 0.3 | 22.3 | 1.2 |
| 1 3 −4 | 1.5432 | 59.89 | 2 | 238.9 | 1.3 | 44.5 | 4.9 |
| 2 1 −6 | 1.5416 | 59.96 | 2 | 183.4 | 0.8 | 50.3 | 6.2 |
| 3 −1 1 | 1.5392 | 60.06 | 2 | 174.9 | 0.7 | 23.3 | 1.3 |
| −2 1 6 | 1.5316 | 60.39 | 2 | 147.5 | 0.5 | 21.7 | 1.1 |
| 1 1 7 | 1.5313 | 60.40 | 2 | 166.3 | 0.6 | 54.2 | 7.1 |
| −3 1 2 | 1.5282 | 60.54 | 2 | 71.5 | 0.1 | 25.6 | 1.6 |
| 1 −3 4 | 1.5280 | 60.55 | 2 | 242.9 | 1.3 | 47.1 | 5.4 |
| 3 1 −2 | 1.5226 | 60.79 | 2 | 207.5 | 0.9 | 29.0 | 2.0 |
| 0 3 −5 | 1.5070 | 61.48 | 2 | 149.5 | 0.5 | 24.4 | 1.4 |
| 2 2 −5 | 1.5026 | 61.68 | 2 | 160.4 | 0.5 | 21.1 | 1.0 |
| 3 −1 2 | 1.4953 | 62.01 | 2 | 249.5 | 1.3 | 18.1 | 0.8 |
| −2 3 1 | 1.4877 | 62.36 | 2 | 92.0 | 0.2 | 34.6 | 2.8 |
| 3 1 2 | 1.4794 | 62.76 | 2 | 263.9 | 1.4 | 32.0 | 2.4 |
| −3 1 3 | 1.4786 | 62.79 | 2 | 271.6 | 1.5 | 28.5 | 1.9 |
| 3 1 −3 | 1.4761 | 62.91 | 2 | 242.1 | 1.2 | 14.1 | 0.5 |
| 1 0 −8 | 1.4708 | 63.16 | 2 | 250.1 | 1.2 | 23.9 | 1.3 |
| 0 2 7 | 1.4589 | 63.74 | 2 | 162.3 | 0.5 | 42.1 | 4.0 |
| −2 3 2 | 1.4573 | 63.82 | 2 | 105.9 | 0.2 | 33.9 | 2.6 |
| 2 3 1 | 1.4554 | 63.91 | 2 | 85.9 | 0.1 | 39.8 | 3.5 |
| 2 1 6 | 1.4507 | 64.14 | 2 | 116.7 | 0.3 | 24.4 | 1.3 |
| 1 3 −5 | 1.4484 | 64.26 | 2 | 192.3 | 0.7 | 34.3 | 2.6 |
| 1 2 −7 | 1.4454 | 64.41 | 2 | 219.3 | 0.9 | 32.9 | 2.4 |
| 1 −3 5 | 1.4302 | 65.17 | 2 | 153.7 | 0.4 | 43.3 | 4.1 |
| 2 2 5 | 1.4193 | 65.74 | 2 | 203.7 | 0.8 | 25.4 | 1.4 |
| −1 1 8 | 1.4155 | 65.94 | 2 | 178.4 | 0.6 | 23.1 | 1.1 |
| 1 −2 7 | 1.4137 | 66.03 | 2 | 231.9 | 1.0 | 22.1 | 1.0 |
| 3 −2 0 | 1.4120 | 66.13 | 2 | 114.8 | 0.2 | 44.9 | 4.3 |
| 0 4 −1 | 1.4055 | 66.47 | 2 | 281.8 | 1.4 | 47.7 | 4.8 |
| 3 2 −1 | 1.3948 | 67.05 | 2 | 113.6 | 0.2 | 47.1 | 4.6 |
| −3 2 2 | 1.3856 | 67.55 | 2 | 113.1 | 0.2 | 27.4 | 1.5 |
| −2 2 6 | 1.3824 | 67.73 | 2 | 229.7 | 0.9 | 52.2 | 5.6 |
| 3 2 1 | 1.3756 | 68.11 | 2 | 109.7 | 0.2 | 24.0 | 1.2 |
| 1 −4 0 | 1.3597 | 69.02 | 2 | 88.8 | 0.1 | 28.2 | 1.6 |
| 2 3 −4 | 1.3569 | 69.18 | 2 | 138.1 | 0.3 | 28.9 | 1.7 |
| 1 3 −6 | 1.3520 | 69.47 | 2 | 34.2 | 0.0 | 26.3 | 1.4 |
| 2 −2 6 | 1.3505 | 69.55 | 2 | 121.3 | 0.2 | 30.1 | 1.8 |
| 1 4 0 | 1.3491 | 69.64 | 2 | 86.2 | 0.1 | 24.1 | 1.2 |
| −2 3 4 | 1.3486 | 69.67 | 2 | 162.6 | 0.4 | 24.7 | 1.2 |

### Limits

As a test, six supercells were drawn from the harmonic phonons' own distribution of displacements, with zero-point motion. This is the rms force that the harmonic constants miss in them, as a share of the whole, at the first of 100, 300 and 600 K where it passes 40%. The test's supercell is smaller than the phonons', and has harmonic constants of its own. A large share need not shift an element's mean frequency much.

| T (K) | All atoms of S72 | H | O | K | Au | Pb |
| --- | --- | --- | --- | --- | --- | --- |
| 100 | 50% | 51% | 49% | 35% | 17% | 25% |

Texture, absorption, anomalous scattering and diffuse scattering are left out. With the force constants interpolated between the supercell's own wave vectors, S72 has imaginary modes down to 0.23i THz, which are left out of any sum that meets them. At q = (0, 1/10, 1/10) in the conventional cell's reciprocal axes, interpolation gives 0.23i THz, and a supercell that holds that wave vector gives 0.21 THz. So that mode is an artefact of the interpolation. In S72 50% of the rms force at 100 K isn't harmonic, so its values at that temperature and above are rough. No separate long-range electric term is added to the phonons, so the splitting of longitudinal from transverse optical modes is missing at Γ and rough near it. Ordinary hydrogen gives neutrons a large incoherent background, and the deuteride's strengths would differ.

## Local structure and the atoms' vibrations of polymorph S72

The phonons here are calculated in the learned interatomic potential that was used for the structure search.

Total scattering and X-ray absorption fine structure see distances between atoms, blurred by vibration. Neighbours tend to move together, so the blur is less than their separate motions would give. For two atoms joined by the unit vector d, the mean square relative displacement is σ² = d·U₁·d + d·U₂·d − 2⟨(d·u₁)(d·u₂)⟩, where U is an atom's own mean square displacement and the last term is summed over all the phonons with their phases.

### Polymorph S72

The phonons are the learned potential's, from a supercell of 2360 atoms and a mesh of 14×12×6 wave vectors. Distances are those of its static structure, with no thermal expansion.

#### Near contacts

Each row is a set of contacts that symmetry makes equal, in the first shell of its two elements. Two elements are listed if their shortest distance is within 1.25 times the larger of their nearest-neighbour distances. A shell ends at the widest gap in their distances that begins within 1.35 times the shortest. σ² is in Å². The last column is the share of the two atoms' separate motion at 300 K that their moving together removes.

| Pair | Length (Å) | In the primitive cell | σ² at 20 K | σ² at 100 K | σ² at 200 K | σ² at 300 K | σ² at 450 K | σ² at 600 K | Correlation |
| --- | --- | --- | --- | --- | --- | --- | --- | --- | --- |
| H–O | 0.973 | 2 | 0.0049 | 0.0049 | 0.0049 | 0.0049 | 0.0050 | 0.0050 | 93% |
| H–O | 0.975 | 2 | 0.0050 | 0.0050 | 0.0050 | 0.0050 | 0.0050 | 0.0050 | 91% |
| K–H | 2.601 | 2 | 0.0197 | 0.0213 | 0.0246 | 0.0284 | 0.0351 | 0.0425 | 44% |
| K–H | 2.715 | 2 | 0.0246 | 0.0272 | 0.0324 | 0.0388 | 0.0500 | 0.0623 | 46% |
| K–H | 2.758 | 2 | 0.0281 | 0.0298 | 0.0344 | 0.0407 | 0.0520 | 0.0647 | 50% |
| H–Pb | 2.590 | 2 | 0.0146 | 0.0149 | 0.0155 | 0.0165 | 0.0186 | 0.0213 | 64% |
| H–Pb | 2.621 | 2 | 0.0164 | 0.0165 | 0.0170 | 0.0180 | 0.0204 | 0.0236 | 69% |
| H–Pb | 3.020 | 2 | 0.0138 | 0.0153 | 0.0188 | 0.0230 | 0.0297 | 0.0369 | 52% |
| H–Pb | 3.458 | 2 | 0.0212 | 0.0253 | 0.0339 | 0.0436 | 0.0592 | 0.0755 | 28% |
| K–O | 2.711 | 2 | 0.0071 | 0.0085 | 0.0127 | 0.0176 | 0.0255 | 0.0335 | 58% |
| K–O | 2.714 | 2 | 0.0076 | 0.0099 | 0.0156 | 0.0221 | 0.0322 | 0.0425 | 57% |
| K–O | 2.735 | 2 | 0.0062 | 0.0081 | 0.0124 | 0.0173 | 0.0251 | 0.0330 | 53% |
| K–O | 2.828 | 2 | 0.0087 | 0.0111 | 0.0175 | 0.0248 | 0.0363 | 0.0479 | 57% |
| K–O | 3.042 | 2 | 0.0085 | 0.0159 | 0.0279 | 0.0406 | 0.0600 | 0.0796 | 12% |
| K–O | 3.094 | 2 | 0.0118 | 0.0233 | 0.0422 | 0.0619 | 0.0919 | 0.1221 | 0% |
| K–O | 3.163 | 2 | 0.0104 | 0.0167 | 0.0288 | 0.0418 | 0.0618 | 0.0819 | 29% |
| Au–O | 2.028 | 2 | 0.0023 | 0.0023 | 0.0024 | 0.0028 | 0.0035 | 0.0044 | 91% |
| Au–O | 2.060 | 2 | 0.0024 | 0.0024 | 0.0026 | 0.0031 | 0.0039 | 0.0049 | 90% |
| Pb–O | 2.224 | 2 | 0.0030 | 0.0032 | 0.0038 | 0.0047 | 0.0064 | 0.0082 | 85% |
| Pb–O | 2.258 | 2 | 0.0031 | 0.0033 | 0.0039 | 0.0049 | 0.0067 | 0.0086 | 85% |
| Pb–O | 2.270 | 2 | 0.0034 | 0.0036 | 0.0044 | 0.0057 | 0.0078 | 0.0101 | 80% |
| Pb–O | 2.291 | 2 | 0.0036 | 0.0037 | 0.0046 | 0.0059 | 0.0082 | 0.0106 | 87% |
| Pb–O | 2.415 | 2 | 0.0044 | 0.0058 | 0.0087 | 0.0120 | 0.0173 | 0.0228 | 59% |
| Pb–O | 2.474 | 2 | 0.0050 | 0.0072 | 0.0115 | 0.0162 | 0.0237 | 0.0312 | 50% |
| Pb–O | 2.476 | 2 | 0.0046 | 0.0064 | 0.0100 | 0.0139 | 0.0202 | 0.0266 | 52% |
| Pb–O | 2.508 | 2 | 0.0052 | 0.0079 | 0.0127 | 0.0181 | 0.0264 | 0.0349 | 46% |

Where a shell is narrow, a measurement sees its thermal σ² and the static variance of its lengths added together. By kind, and split at any gap of over 0.2 Å, these are:

| Pair | Contacts in the primitive cell | Mean length (Å) | Static variance (Å²) | Thermal σ² at 20 K (Å²) | At 300 K | Range of lengths (Å) | Range of σ² at 300 K |
| --- | --- | --- | --- | --- | --- | --- | --- |
| H–O | 4 | 0.974 | 0.0000 | 0.0050 | 0.0050 | 0.973 to 0.975 | 0.0049 to 0.0050 |
| K–H | 6 | 2.691 | 0.0044 | 0.0241 | 0.0360 | 2.601 to 2.758 | 0.0284 to 0.0407 |
| H–Pb from 2.59 Å | 4 | 2.606 | 0.0002 | 0.0155 | 0.0173 | 2.590 to 2.621 | 0.0165 to 0.0180 |
| H–Pb from 3.02 Å | 2 | 3.020 | 0.0000 | 0.0138 | 0.0230 | 3.020 to 3.020 | 0.0230 to 0.0230 |
| H–Pb from 3.46 Å | 2 | 3.458 | 0.0000 | 0.0212 | 0.0436 | 3.458 to 3.458 | 0.0436 to 0.0436 |
| K–O from 2.71 Å | 8 | 2.747 | 0.0023 | 0.0074 | 0.0205 | 2.711 to 2.828 | 0.0173 to 0.0248 |
| K–O from 3.04 Å | 6 | 3.100 | 0.0025 | 0.0102 | 0.0481 | 3.042 to 3.163 | 0.0406 to 0.0619 |
| Au–O | 4 | 2.044 | 0.0003 | 0.0023 | 0.0029 | 2.028 to 2.060 | 0.0028 to 0.0031 |
| Pb–O | 16 | 2.365 | 0.0116 | 0.0040 | 0.0102 | 2.224 to 2.508 | 0.0047 to 0.0181 |

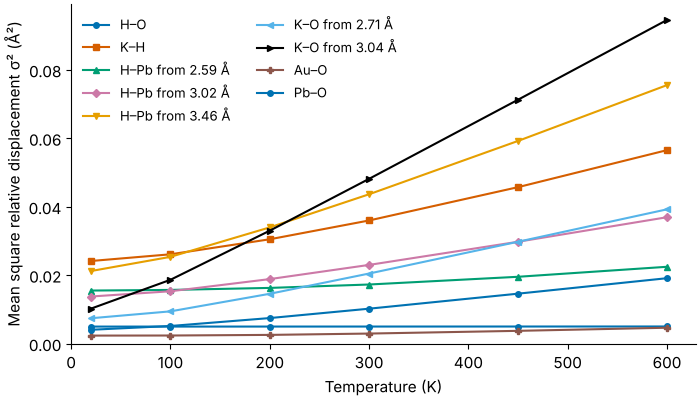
The mean σ² of each kind of near contact in S72. A stiff bond has a small value that rises slowly.

#### Pair distribution

Every pair within 13.5 Å adds a Gaussian of variance σ² at its distance. With ρᵢⱼ(r) the pairs of two elements per Å and per atom, each counted from both of its atoms, ρ the atoms per Å³ and w an element's weight, G(r) = Σ wᵢ·wⱼ·ρᵢⱼ(r)/(⟨w⟩²·r) − 4πr·ρ. Here ρ = 1/16.178. For X-rays w is taken as the atomic number, and for neutrons it is the natural element's scattering length in pymatgen's table. That length is negative for H, whose pairs with the other elements give negative peaks. At 300 K, in 1/Å²:

| r (Å) | X-rays | neutrons |
| --- | --- | --- |
| 1.20 | −0.93 | −0.94 |
| 1.30 | −1.01 | −1.01 |
| 1.40 | −1.09 | −1.09 |
| 1.50 | −1.16 | −1.18 |
| 1.60 | −1.24 | −1.29 |
| 1.70 | −1.32 | −1.44 |
| 1.80 | −1.40 | −1.63 |
| 1.90 | −1.43 | −1.69 |
| 2.00 | −0.79 | 0.33 |
| 2.10 | −0.87 | 0.39 |
| 2.20 | −0.54 | 2.14 |
| 2.30 | −0.26 | 3.35 |
| 2.40 | −0.88 | 1.17 |
| 2.50 | −1.13 | 0.07 |
| 2.60 | −1.46 | −1.11 |
| 2.70 | −1.73 | −1.59 |
| 2.80 | −1.65 | −1.16 |
| 2.90 | −0.87 | −0.44 |
| 3.00 | 0.02 | −0.27 |
| 3.10 | 1.01 | −0.24 |
| 3.20 | 4.10 | 1.12 |
| 3.30 | 6.40 | 2.47 |
| 3.40 | 5.16 | 2.37 |
| 3.50 | 3.77 | 2.17 |
| 3.60 | 4.56 | 2.91 |
| 3.70 | 4.44 | 2.87 |
| 3.80 | 1.42 | 0.92 |
| 3.90 | −0.88 | −0.77 |
| 4.00 | −1.89 | −1.43 |
| 4.10 | −2.28 | −1.64 |
| 4.20 | −2.46 | −2.26 |
| 4.30 | −2.43 | −2.63 |
| 4.40 | −1.95 | −2.52 |
| 4.50 | −0.89 | −1.91 |
| 4.60 | 0.59 | −0.85 |
| 4.70 | 1.84 | 0.45 |
| 4.80 | 1.70 | 1.26 |
| 4.90 | 0.30 | 1.19 |
| 5.00 | −0.87 | 1.01 |
| 5.10 | −1.25 | 1.41 |
| 5.20 | −1.38 | 1.85 |
| 5.30 | −1.63 | 1.50 |
| 5.40 | −1.52 | 0.86 |
| 5.50 | −0.31 | 0.92 |
| 5.60 | 1.87 | 1.55 |
| 5.70 | 3.74 | 1.80 |
| 5.80 | 3.76 | 1.09 |
| 5.90 | 1.74 | −0.32 |
| 6.00 | −0.69 | −1.65 |
| 6.10 | −2.25 | −2.45 |
| 6.20 | −2.66 | −2.66 |
| 6.30 | −1.94 | −2.28 |
| 6.40 | −0.39 | −1.41 |
| 6.50 | 1.17 | −0.35 |
| 6.60 | 1.81 | 0.59 |
| 6.70 | 1.14 | 1.08 |
| 6.80 | −0.33 | 0.82 |
| 6.90 | −1.79 | −0.13 |
| 7.00 | −2.58 | −1.05 |
| 7.10 | −2.28 | −1.11 |
| 7.20 | −0.66 | −0.16 |
| 7.30 | 1.66 | 1.14 |
| 7.40 | 3.25 | 1.92 |
| 7.50 | 3.35 | 1.91 |
| 7.60 | 2.54 | 1.48 |
| 7.70 | 1.40 | 0.79 |
| 7.80 | 0.21 | −0.03 |
| 7.90 | −0.71 | −0.63 |
| 8.00 | −1.29 | −0.82 |

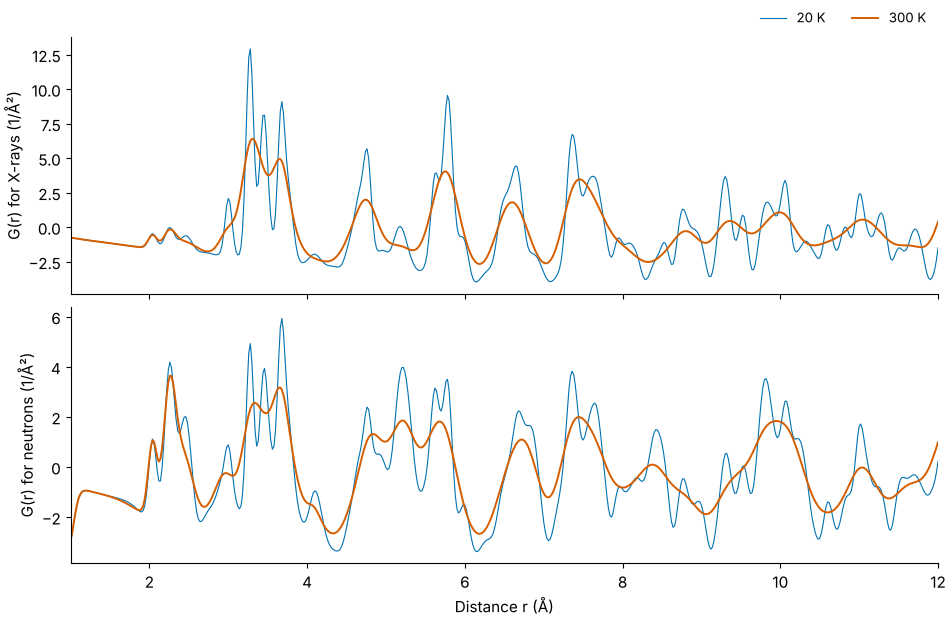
The reduced pair distribution function of S72 at 20 and 300 K, weighted for X-rays and for neutrons. The peaks' widths come from harmonic vibration alone, with no instrument's blur.

#### Kinetic energies and isotopes

An atom's kinetic energy K is half of its share of every mode's energy, and its mean force constant is its mass times its mean square angular frequency. K exceeds the classical 3kT/2 by an amount that, when hot, goes as the force constant over the mass, so among one element's sites the stiffest draws the heavy isotopes most. Modes too soft to count elsewhere are given their classical energy here. For a nominal isotope one unit heavier than the element's mean mass m, whether or not it has one, ln β = (K/kT − 3/2)/(m + 1), to first order in the mass. For the first site below at 300 K that is (160.183/25.852 − 1.5)/(1.01 + 1) = 2338.72×10⁻³. Between two phases at equilibrium the difference of their 1000 ln β is the vibrational part of the fractionation, per thousand. In the heaviest elements the nucleus's size matters more.

| Element | Atoms | Nearest neighbour (Å) | K at 20 K (meV) | K at 300 K | K at 600 K | Force constant (N/m) | 1000 ln β at 300 K | At 600 K |
| --- | --- | --- | --- | --- | --- | --- | --- | --- |
| H | 2 | 0.975 | 157.337 | 160.183 | 174.919 | 267 | 2338.72 | 937.80 |
| H | 2 | 0.973 | 155.142 | 158.232 | 173.865 | 269 | 2301.14 | 927.64 |
| O | 2 | 0.975 | 30.750 | 50.585 | 85.775 | 321 | 26.87 | 9.35 |
| O | 2 | 0.973 | 28.073 | 49.618 | 85.299 | 312 | 24.67 | 8.81 |
| O | 2 | 2.060 | 35.053 | 49.469 | 83.171 | 145 | 24.33 | 6.39 |
| O | 2 | 2.028 | 36.059 | 50.198 | 83.585 | 156 | 25.99 | 6.86 |
| K | 2 | 2.601 | 11.104 | 40.025 | 78.191 | 40 | 1.20 | 0.31 |
| Au | 2 | 2.028 | 8.981 | 39.998 | 78.192 | 201 | 0.24 | 0.06 |
| Pb | 2 | 2.270 | 7.748 | 39.561 | 77.956 | 133 | 0.15 | 0.04 |
| Pb | 2 | 2.224 | 8.281 | 39.679 | 78.018 | 153 | 0.17 | 0.04 |

### Limits

As a test, six supercells were drawn from the harmonic phonons' own distribution of displacements, with zero-point motion. This is the rms force that the harmonic constants miss in them, as a share of the whole, at the first of 100, 300 and 600 K where it passes 40%. The test's supercell is smaller than the phonons', and has harmonic constants of its own. A large share need not shift an element's mean frequency much.

| T (K) | All atoms of S72 | H | O | K | Au | Pb |
| --- | --- | --- | --- | --- | --- | --- |
| 100 | 50% | 51% | 49% | 35% | 17% | 25% |

The motion is harmonic, so the peaks are symmetric. These values have no error bar of their own. With the force constants interpolated between the supercell's own wave vectors, S72 has imaginary modes down to 0.23i THz, which are left out of any sum that meets them. At q = (0, 1/10, 1/10) in the conventional cell's reciprocal axes, interpolation gives 0.23i THz, and a supercell that holds that wave vector gives 0.21 THz. So that mode is an artefact of the interpolation. In S72 50% of the rms force at 100 K isn't harmonic, so its values at that temperature and above are rough. No separate long-range electric term is added to the phonons, so the splitting of longitudinal from transverse optical modes is missing at Γ and rough near it. A shell ends at the widest gap in its distances that begins within 1.35 times the shortest. For loose contacts a small change of structure can move that end far, so their counts and means can't be compared between polymorphs. The H–Pb contacts stop at 3.458 Å, and the next is at 3.997 Å. Hydrogen's ln β is rough, since it is first order in a mass that doubles.

## Optical properties of KH2Pb2AuO4 in polymorph S72

It is one ordered structure, in space group P-1.

#### Set-up

The cell has 20 atoms, and these vectors in Å, which fix the axes x, y and z and all fractional coordinates: a₁ = (4.7847, 0.0115, 0.0032); a₂ = (-0.0566, 5.6219, -0.0586); a₃ = (-0.7421, -0.2648, 12.0580). The ground state is that of r²SCAN+rVV10 in VASP, at 600 eV on a 5×4×2 mesh, with 172 valence electrons.

(This output is printed above, under “Charges and bonding of KH2Pb2AuO4 in polymorph S72”.)

Its density was then held while many empty bands were found on other meshes. ε₂ is the sum of the squared dipoles of all the vertical transitions at each energy, broadened by Gaussians of 0.1 eV, since tetrahedra need too much memory in so large a cell. This treats electrons and holes as independent, so it has no excitons, no local fields and no transitions that need a phonon. These are the optical run's main settings.

```
ENCUT = 600
NBANDS = 190
ISMEAR = 0
SIGMA = 0.1
METAGGA = R2SCAN
LUSE_VDW = True
BPARAM = 11.95
CPARAM = 0.0093
ICHARG = 11
LOPTICS = True
OMEGAMAX = 120
NEDOS = 12001
CSHIFT = 1e-06
```

#### Convergence

Both meshes are moved off Γ by half a step, along each axis that has more than one point. A point that lies right on a light band's edge gives that edge too much weight. Here the edge isn't at Γ, so the mesh whose least direct gap is nearer the true one may overshoot, and the other fall short.

On the 6×5×2 mesh VASP's real part begins with the static tensor:

```
  frequency dependent      REAL DIELECTRIC FUNCTION (independent particle, no local field effects) density-density
     E(ev)        X           Y           Z
    0.000000    5.662225    5.041367    4.813748
```

On the 8×7×3 mesh VASP's real part begins with the static tensor:

```
  frequency dependent      REAL DIELECTRIC FUNCTION (independent particle, no local field effects) density-density
     E(ev)        X           Y           Z
    0.000000    5.661429    5.043323    4.814455
```

| Mesh | Distinct points | Bands | Complete to (eV) | Least direct gap (eV) | ε₁(0) along x | Along y | Along z | Mean |
| --- | --- | --- | --- | --- | --- | --- | --- | --- |
| 6×5×2 | 30 | 192 | 25.07 | 2.266 | 5.661 | 5.041 | 4.813 | 5.171 |
| 8×7×3 | 84 | 192 | 24.95 | 2.312 | 5.660 | 5.042 | 4.814 | 5.172 |

A run is complete up to its top band's lowest level, measured from the valence top. VASP rounds the number of bands up to suit its processors, so two meshes can have unlike numbers. The finer mesh is the one used from here on. As a check, the static limit was also summed directly from the dipoles at the mesh's points, as ε = 1 + (8π e²/V) Σ w r²/ΔE, where r² is the squared dipole as a mean over x, y and z, with e² = 14.400 eV Å, V = 324.30 Å³ and w each point's weight with its spins. That gives 5.172, against 5.173 from VASP. Up to 22 eV, where both runs are complete, this sum is 4.985 on the coarser mesh and 4.985 on the finer. The table shows how this sum and the oscillator strengths build up with the transitions' energy.

| Up to (eV) | ε₁(0) so far | Electrons' worth of strength |
| --- | --- | --- |
| 3 | 1.190 | 0.34 |
| 4 | 1.961 | 2.55 |
| 5 | 2.737 | 6.24 |
| 6 | 3.316 | 10.34 |
| 7 | 3.726 | 14.38 |
| 8 | 3.998 | 17.98 |
| 9 | 4.205 | 21.46 |
| 10 | 4.347 | 24.47 |
| 12 | 4.554 | 30.27 |
| 14 | 4.684 | 35.42 |
| 16 | 4.782 | 40.59 |
| 18 | 4.858 | 45.68 |
| 20 | 4.919 | 50.93 |
| 22 | 4.985 | 57.73 |
| 24 | 5.055 | 66.48 |
| 26 | 5.092 | 71.82 |
| 28 | 5.113 | 75.37 |
| 30 | 5.124 | 77.54 |
| all | 5.172 | 94.00 |

A complete set of bands would give about the cell's 172 electrons, so 78 are missing, all in transitions above 24.95 eV. One electron's strength at the energy ΔE adds (4π e² ħ²/mV)/ΔE² = 4.25 eV²/ΔE² to the static permittivity. So the permittivity here is too low, by at most 78 × 4.25/24.95² = 0.53, and by less as far as those transitions lie higher.

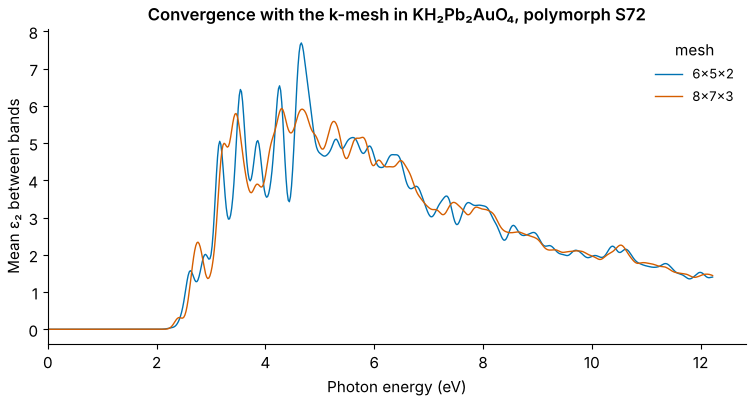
The mean ε₂ of transitions between bands on each k-mesh, as calculated, with no shift and no further smoothing.

#### The gap

The band edges were sought on the finer mesh and in a further run at the held density, at Γ and at the band edges' own points. These are VASP's levels in eV round the gap, where the edges and the least direct gap lie.

```
 k-point     2 :       0.0000    0.2500   -0.2500
  band No.  band energies     occupation
     85       1.5637      2.00000
     86       2.2008      2.00000
     87       5.2021      0.00000
     88       5.6554      0.00000
 k-point     1 :      -0.3125    0.5000    0.1667
  band No.  band energies     occupation
     85       1.6844      2.00000
     86       2.0149      2.00000
     87       4.3272      0.00000
     88       4.7759      0.00000
 k-point     3 :       0.4000    0.5000    0.0000
  band No.  band energies     occupation
     85       1.6706      2.00000
     86       2.1079      2.00000
     87       4.3294      0.00000
     88       4.7773      0.00000
```

So r²SCAN+rVV10 has the valence top at (0, 0.25, -0.25) and the conduction bottom at (-0.312, 0.5, 0.167), and its gap is 4.3272 − 2.2008 = 2.126 eV. The least direct gap is 2.221 eV, at (0.4, 0.5, 0).

A semilocal functional tends to make gaps too narrow, so the levels were calculated again in the hybrid HSE06. A gap needs fewer k-points than a spectrum does. It was run at 500 eV on a 4×3×2 mesh, with the band edges' own points added at no weight where the mesh lacks them. r²SCAN was run first with the same settings and no rVV10, to give the starting orbitals and a gap to compare with.

```
 k-point    15 :       0.0000    0.2500   -0.2500
  band No.  band energies     occupation
     85       1.5877      2.00000
     86       2.2236      2.00000
     87       5.2804      0.00000
     88       5.7339      0.00000
 k-point    16 :       0.4000    0.5000    0.0000
  band No.  band energies     occupation
     85       1.6940      2.00000
     86       2.1312      2.00000
     87       4.3958      0.00000
     88       4.8283      0.00000
```

Its gap is 4.3958 − 2.2236 = 2.172 eV, and its least direct gap among these few points 2.265 eV. The hybrid then took these settings and cycles.

```
ENCUT = 500
NBANDS = 96
GGA = PE
LHFCALC = True
HFSCREEN = 0.20787
PRECFOCK = Fast
```

```
       N       E                     dE             d eps       ncg     rms          rms(c)
DAV:   1    -0.118418110967E+03   -0.11842E+03   -0.10490E+01  4884   0.484E+01    0.671E+00
DAV:   2    -0.118365876018E+03    0.52235E-01   -0.69140E-01  5406   0.924E+00    0.556E+00
DAV:   3    -0.118274926999E+03    0.90949E-01   -0.14385E-01  4728   0.564E+00    0.415E+00
DAV:   4    -0.118243320665E+03    0.31606E-01   -0.58740E-02  4820   0.335E+00    0.309E+00
DAV:   5    -0.118232101284E+03    0.11219E-01   -0.16380E-02  2958   0.186E+00    0.237E+00
DAV:   6    -0.118227952459E+03    0.41488E-02   -0.72608E-03  3210   0.108E+00    0.181E+00
DAV:   7    -0.118226515667E+03    0.14368E-02   -0.34573E-03  2840   0.661E-01    0.135E+00
DAV:   8    -0.118225935649E+03    0.58002E-03   -0.11495E-03  2242   0.439E-01    0.104E+00
DAV:   9    -0.118225702113E+03    0.23354E-03   -0.70092E-04  1894   0.318E-01    0.771E-01
DAV:  10    -0.118225594993E+03    0.10712E-03   -0.35614E-04  1716   0.240E-01
   1 F= -.11822559E+03 E0= -.11822559E+03  d E =-.136007-132
```

These are its levels at every point that was run.

```
 k-point     1 :       0.0000    0.0000    0.0000
  band No.  band energies     occupation
     85       1.3181      2.00000
     86       1.6681      2.00000
     87       5.5091      0.00000
     88       6.1028      0.00000
 k-point     2 :       0.2500    0.0000    0.0000
  band No.  band energies     occupation
     85       1.1395      2.00000
     86       1.4059      2.00000
     87       5.3528      0.00000
     88       5.8294      0.00000
 k-point     3 :       0.5000    0.0000    0.0000
  band No.  band energies     occupation
     85       1.3359      2.00000
     86       1.3584      2.00000
     87       5.2396      0.00000
     88       5.2930      0.00000
 k-point     4 :       0.0000    0.3333    0.0000
  band No.  band energies     occupation
     85       1.1506      2.00000
     86       1.7561      2.00000
     87       5.4025      0.00000
     88       6.0363      0.00000
 k-point     5 :       0.2500    0.3333    0.0000
  band No.  band energies     occupation
     85       1.0305      2.00000
     86       1.5560      2.00000
     87       4.6281      0.00000
     88       5.4561      0.00000
 k-point     6 :       0.5000    0.3333    0.0000
  band No.  band energies     occupation
     85       1.3535      2.00000
     86       1.3942      2.00000
     87       4.7082      0.00000
     88       4.7412      0.00000
 k-point     7 :      -0.2500    0.3333    0.0000
  band No.  band energies     occupation
     85       1.0365      2.00000
     86       1.5787      2.00000
     87       4.6473      0.00000
     88       5.4223      0.00000
 k-point     8 :       0.0000    0.0000    0.5000
  band No.  band energies     occupation
     85       1.3142      2.00000
     86       1.6433      2.00000
     87       5.5613      0.00000
     88       5.9497      0.00000
 k-point     9 :       0.2500    0.0000    0.5000
  band No.  band energies     occupation
     85       1.1524      2.00000
     86       1.4088      2.00000
     87       5.2748      0.00000
     88       5.9383      0.00000
 k-point    10 :       0.5000    0.0000    0.5000
  band No.  band energies     occupation
     85       1.3595      2.00000
     86       1.3675      2.00000
     87       5.2480      0.00000
     88       5.2725      0.00000
 k-point    11 :       0.0000    0.3333    0.5000
  band No.  band energies     occupation
     85       1.1451      2.00000
     86       1.7614      2.00000
     87       5.4853      0.00000
     88       5.8958      0.00000
 k-point    12 :       0.2500    0.3333    0.5000
  band No.  band energies     occupation
     85       1.0246      2.00000
     86       1.5575      2.00000
     87       4.6664      0.00000
     88       5.4483      0.00000
 k-point    13 :       0.5000    0.3333    0.5000
  band No.  band energies     occupation
     85       1.3543      2.00000
     86       1.3879      2.00000
     87       4.6983      0.00000
     88       4.7464      0.00000
 k-point    14 :      -0.2500    0.3333    0.5000
  band No.  band energies     occupation
     85       1.0285      2.00000
     86       1.5727      2.00000
     87       4.6823      0.00000
     88       5.4192      0.00000
 k-point    15 :       0.0000    0.2500   -0.2500
  band No.  band energies     occupation
     85       1.0679      2.00000
     86       1.7713      2.00000
     87       5.4385      0.00000
     88       6.0019      0.00000
 k-point    16 :       0.4000    0.5000    0.0000
  band No.  band energies     occupation
     85       1.1866      2.00000
     86       1.6068      2.00000
     87       4.4101      0.00000
     88       4.9960      0.00000
```

The valence top lies at (0, 0.25, -0.25) and the conduction bottom at (0.4, 0.5, 0), so the gap is 4.4101 − 1.7713 = 2.639 eV. Among these points the least direct gap is 2.803 eV, at (0.4, 0.5, 0). At the same settings the hybrid thus changes the gap by +0.467 eV. Those settings, with no rVV10, a lower cutoff and fewer points, take the gap from r²SCAN+rVV10's 2.126 to 2.172 eV, which no error bar here covers. Against the gap of the spectrum's own bands, HSE06's lies 2.6388 − 2.1264 = 0.5124 eV higher. Moving all their empty levels up by that puts their least direct gap at 2.221 + 0.512 = 2.73 eV.

For an error bar both were run again on a 3×2×1 mesh. First r²SCAN, then HSE06:

```
 k-point     5 :       0.0000    0.2500   -0.2500
  band No.  band energies     occupation
     85       1.5975      2.00000
     86       2.2345      2.00000
     87       5.2832      0.00000
     88       5.7405      0.00000
 k-point     4 :       0.3333    0.5000    0.0000
  band No.  band energies     occupation
     85       1.7214      2.00000
     86       2.1048      2.00000
     87       4.3718      0.00000
     88       4.8106      0.00000
```

```
 k-point     5 :       0.0000    0.2500   -0.2500
  band No.  band energies     occupation
     85       1.0782      2.00000
     86       1.7842      1.99544
     87       5.4366      0.00000
     88       6.0044      0.00000
 k-point     4 :       0.3333    0.5000    0.0000
  band No.  band energies     occupation
     85       1.1739      2.00000
     86       1.5662      2.00000
     87       4.3884      0.00000
     88       4.9758      0.00000
```

Here the gaps are 4.3718 − 2.2345 = 2.137 eV and 4.3884 − 1.7842 = 2.604 eV, so the hybrid's change is +0.467 eV. HSE06's gaps on the two meshes differ by |2.6388 − 2.6042| = 0.0346 eV.

Heavy atoms' orbitals make up part of the band edges, so r²SCAN was also run with spinors and spin–orbit coupling, self-consistently on a 3×2×1 mesh with the band edges' own points added. Without the coupling it gave edges that are already printed above. These are the edges with it, where each level holds one electron.

```
 k-point     5 :       0.0000    0.2500   -0.2500
  band No.  band energies     occupation
    169       1.6573      1.00000
    170       1.6573      1.00000
    171       2.2664      1.00000
    172       2.2664      1.00000
    173       5.1977      0.00000
    174       5.1977      0.00000
    175       5.6451      0.00000
    176       5.6451      0.00000
 k-point     4 :       0.3333    0.5000    0.0000
  band No.  band energies     occupation
    169       1.7466      1.00000
    170       1.7466      1.00000
    171       2.1194      1.00000
    172       2.1194      1.00000
    173       4.3088      0.00000
    174       4.3088      0.00000
    175       4.6426      0.00000
    176       4.6426      0.00000
```

The gap goes from 4.3718 − 2.2345 = 2.137 eV to 4.3088 − 2.2664 = 2.042 eV, a change of -0.095 eV. Added to HSE06's gap, that gives 2.54 eV. The spectrum below leaves the coupling out.

#### Which transitions are allowed

A transition's oscillator strength along an axis is f = ΔE |r|² / (ħ²/2m), with r the dipole between its two states, read from VASP's file WAVEDER. It is added up over degenerate levels, for one spin. ħ²/2m is 3.810 eV Å². Here and below, physical constants are CODATA's. V1 is the highest filled band and C1 the lowest empty one. Here a transition counts as allowed if f reaches 0.05 along some axis, as forbidden if it stays under 0.001, and as weak in between. These are the lowest at the points of the further run, among those from at most the 11 highest filled bands to at most the 7 lowest empty ones, with r²SCAN+rVV10's own energies.

At (-0.312, 0.5, 0.167):

| ΔE (eV) | From | To | r² along x, y, z (Å²) | f along x | f along y | f along z | Kind |
| --- | --- | --- | --- | --- | --- | --- | --- |
| 2.312 | V1 (O p 58%, Au d 20% and Pb s 14%) | C1 (O p 30%, Pb p 24%, Au p 20% and Pb s 11%) | 0.1355, 0.0000, 0.0002 | 0.0823 | 0.0000 | 0.0001 | allowed |
| 2.643 | V2 (O p 58%, Au d 19% and Pb s 11%) | C1 (O p 30%, Pb p 24%, Au p 20% and Pb s 11%) | 0.0722, 0.2424, 0.0571 | 0.0501 | 0.1681 | 0.0396 | allowed |
| 2.681 | V3 (O p 45% and Au d 33%) | C1 (O p 30%, Pb p 24%, Au p 20% and Pb s 11%) | 1.6192, 0.0052, 0.0024 | 1.1396 | 0.0037 | 0.0017 | allowed |
| 2.761 | V1 (O p 58%, Au d 20% and Pb s 14%) | C2 (Pb p 38%, Au d 23%, O p 17% and O s 13%) | 0.0140, 0.1236, 0.0454 | 0.0102 | 0.0896 | 0.0329 | allowed |
| 2.830 | V4 (O p 61% and Pb s 21%) | C1 (O p 30%, Pb p 24%, Au p 20% and Pb s 11%) | 0.0000, 0.0195, 0.1003 | 0.0000 | 0.0145 | 0.0745 | allowed |
| 3.042 | V5 (O p 52% and Au d 30%) | C1 (O p 30%, Pb p 24%, Au p 20% and Pb s 11%) | 0.1239, 0.0010, 0.0010 | 0.0989 | 0.0008 | 0.0008 | allowed |
| 3.091 | V2 (O p 58%, Au d 19% and Pb s 11%) | C2 (Pb p 38%, Au d 23%, O p 17% and O s 13%) | 0.4594, 0.0072, 0.0001 | 0.3728 | 0.0059 | 0.0001 | allowed |
| 3.130 | V3 (O p 45% and Au d 33%) | C2 (Pb p 38%, Au d 23%, O p 17% and O s 13%) | 0.0083, 0.6720, 0.0260 | 0.0068 | 0.5521 | 0.0214 | allowed |
| 3.171 | V1 (O p 58%, Au d 20% and Pb s 14%) | C3 (Pb p 63%, O s 12% and O p 10%) | 2.5317, 0.0000, 0.0002 | 2.1070 | 0.0000 | 0.0001 | allowed |
| 3.279 | V4 (O p 61% and Pb s 21%) | C2 (Pb p 38%, Au d 23%, O p 17% and O s 13%) | 2.2166, 0.0001, 0.0096 | 1.9076 | 0.0001 | 0.0083 | allowed |
| 3.364 | V6 (Au d 47% and O p 42%) | C1 (O p 30%, Pb p 24%, Au p 20% and Pb s 11%) | 0.0070, 0.1649, 0.0090 | 0.0061 | 0.1456 | 0.0080 | allowed |
| 3.483 | V7 (O p 46% and Au d 36%) | C1 (O p 30%, Pb p 24%, Au p 20% and Pb s 11%) | 0.7321, 0.0000, 0.0019 | 0.6694 | 0.0000 | 0.0017 | allowed |

At (0, 0.25, -0.25):

| ΔE (eV) | From | To | r² along x, y, z (Å²) | f along x | f along y | f along z | Kind |
| --- | --- | --- | --- | --- | --- | --- | --- |
| 3.001 | V1 (O p 46%, Au d 29% and Pb s 13%) | C1 (O p 29%, Au d 21% and Pb p 21%) | 0.0000, 0.0335, 0.1353 | 0.0000 | 0.0263 | 0.1066 | allowed |
| 3.455 | V1 (O p 46%, Au d 29% and Pb s 13%) | C2 (O p 36%, Au d 21% and Pb p 20%) | 0.0001, 0.0134, 0.0388 | 0.0001 | 0.0121 | 0.0352 | weak |
| 3.638 | V2 (O p 52%, Au d 19% and Pb s 14%) | C1 (O p 29%, Au d 21% and Pb p 21%) | 0.0000, 0.0420, 0.0524 | 0.0000 | 0.0401 | 0.0501 | allowed |
| 3.796 | V3 (O p 52%, Au d 23% and Pb s 11%) | C1 (O p 29%, Au d 21% and Pb p 21%) | 0.0000, 0.2477, 0.0391 | 0.0000 | 0.2468 | 0.0389 | allowed |
| 3.798 | V1 (O p 46%, Au d 29% and Pb s 13%) | C3 (O p 31%, Pb p 28% and Au d 19%) | 0.0000, 0.0052, 0.0300 | 0.0000 | 0.0052 | 0.0299 | weak |
| 4.069 | V4 (Au d 50% and O p 44%) | C1 (O p 29%, Au d 21% and Pb p 21%) | 0.0008, 0.0000, 0.0003 | 0.0008 | 0.0000 | 0.0003 | forbidden |
| 4.092 | V2 (O p 52%, Au d 19% and Pb s 14%) | C2 (O p 36%, Au d 21% and Pb p 20%) | 0.0000, 0.0813, 0.1882 | 0.0000 | 0.0873 | 0.2021 | allowed |
| 4.195 | V1 (O p 46%, Au d 29% and Pb s 13%) | C4 (Pb p 20%, O p 19%, K s 18% and Pb s 11%) | 0.0003, 0.3073, 0.0259 | 0.0003 | 0.3384 | 0.0286 | allowed |
| 4.249 | V3 (O p 52%, Au d 23% and Pb s 11%) | C2 (O p 36%, Au d 21% and Pb p 20%) | 0.0000, 0.2650, 0.0000 | 0.0000 | 0.2955 | 0.0000 | allowed |
| 4.315 | V5 (Au d 48% and O p 43%) | C1 (O p 29%, Au d 21% and Pb p 21%) | 0.0016, 0.1727, 0.0799 | 0.0018 | 0.1956 | 0.0905 | allowed |
| 4.435 | V2 (O p 52%, Au d 19% and Pb s 14%) | C3 (O p 31%, Pb p 28% and Au d 19%) | 0.0000, 0.0073, 0.1428 | 0.0000 | 0.0085 | 0.1663 | allowed |
| 4.439 | V1 (O p 46%, Au d 29% and Pb s 13%) | C5 (O p 30%, Pb p 25%, Pb s 18% and Au d 14%) | 0.0003, 0.2708, 0.0232 | 0.0003 | 0.3156 | 0.0271 | allowed |

At (0.4, 0.5, 0):

| ΔE (eV) | From | To | r² along x, y, z (Å²) | f along x | f along y | f along z | Kind |
| --- | --- | --- | --- | --- | --- | --- | --- |
| 2.221 | V1 (O p 62%, Au d 17% and Pb s 13%) | C1 (O p 30%, Pb p 23%, Au p 20% and Pb s 12%) | 0.0808, 0.0002, 0.0028 | 0.0471 | 0.0001 | 0.0016 | weak |
| 2.659 | V2 (O p 56%, Pb s 16% and Au d 15%) | C1 (O p 30%, Pb p 23%, Au p 20% and Pb s 12%) | 0.0133, 0.2682, 0.0339 | 0.0092 | 0.1872 | 0.0236 | allowed |
| 2.669 | V1 (O p 62%, Au d 17% and Pb s 13%) | C2 (Pb p 34%, Au d 23%, O p 20% and O s 13%) | 0.0032, 0.0372, 0.0205 | 0.0022 | 0.0261 | 0.0144 | weak |
| 2.740 | V3 (O p 62% and Pb s 17%) | C1 (O p 30%, Pb p 23%, Au p 20% and Pb s 12%) | 0.0157, 0.3217, 0.1936 | 0.0113 | 0.2314 | 0.1392 | allowed |
| 2.886 | V4 (O p 52%, Au d 21% and Pb s 11%) | C1 (O p 30%, Pb p 23%, Au p 20% and Pb s 12%) | 0.6581, 0.0051, 0.0074 | 0.4985 | 0.0039 | 0.0056 | allowed |
| 2.979 | V1 (O p 62%, Au d 17% and Pb s 13%) | C3 (O p 27%, Pb p 23%, Au p 17%, Pb s 12% and Au d 11%) | 0.1395, 0.3350, 0.1788 | 0.1091 | 0.2619 | 0.1398 | allowed |
| 2.995 | V5 (O p 49% and Au d 36%) | C1 (O p 30%, Pb p 23%, Au p 20% and Pb s 12%) | 0.1765, 0.0034, 0.0003 | 0.1387 | 0.0027 | 0.0003 | allowed |
| 3.063 | V1 (O p 62%, Au d 17% and Pb s 13%) | C4 (Pb p 58%, O s 12% and O p 12%) | 3.1872, 0.0180, 0.0051 | 2.5620 | 0.0145 | 0.0041 | allowed |
| 3.104 | V6 (O p 50% and Au d 42%) | C1 (O p 30%, Pb p 23%, Au p 20% and Pb s 12%) | 0.0058, 0.0525, 0.0001 | 0.0047 | 0.0428 | 0.0001 | weak |
| 3.107 | V2 (O p 56%, Pb s 16% and Au d 15%) | C2 (Pb p 34%, Au d 23%, O p 20% and O s 13%) | 1.2165, 0.0001, 0.0000 | 0.9919 | 0.0001 | 0.0000 | allowed |
| 3.188 | V3 (O p 62% and Pb s 17%) | C2 (Pb p 34%, Au d 23%, O p 20% and O s 13%) | 1.3733, 0.0163, 0.0000 | 1.1491 | 0.0137 | 0.0000 | allowed |
| 3.334 | V4 (O p 52%, Au d 21% and Pb s 11%) | C2 (Pb p 34%, Au d 23%, O p 20% and O s 13%) | 0.0577, 0.6396, 0.0092 | 0.0505 | 0.5597 | 0.0080 | allowed |

At Γ:

| ΔE (eV) | From | To | r² along x, y, z (Å²) | f along x | f along y | f along z | Kind |
| --- | --- | --- | --- | --- | --- | --- | --- |
| 3.150 | V1 (Au d 55%, O p 22% and Au s 17%) | C1 (K s 28%, Pb p 24% and O p 14%) | 0.0000, 0.7454, 0.2401 | 0.0000 | 0.6163 | 0.1985 | allowed |
| 3.332 | V2 (O p 56%, Au d 21% and Pb s 14%) | C1 (K s 28%, Pb p 24% and O p 14%) | 0.0000, 0.0000, 0.0000 | 0.0000 | 0.0000 | 0.0000 | forbidden |
| 3.734 | V1 (Au d 55%, O p 22% and Au s 17%) | C2 (Pb p 35%, O p 30% and Au d 13%) | 0.0000, 0.0000, 0.0000 | 0.0000 | 0.0000 | 0.0000 | forbidden |
| 3.823 | V3 (O p 54% and Pb s 27%) | C1 (K s 28%, Pb p 24% and O p 14%) | 0.0001, 0.0114, 0.0022 | 0.0001 | 0.0114 | 0.0023 | weak |
| 3.916 | V2 (O p 56%, Au d 21% and Pb s 14%) | C2 (Pb p 35%, O p 30% and Au d 13%) | 0.0001, 0.0000, 0.0146 | 0.0001 | 0.0000 | 0.0150 | weak |
| 4.022 | V1 (Au d 55%, O p 22% and Au s 17%) | C3 (O p 40%, Au d 29% and Pb p 10%) | 0.0000, 0.3402, 0.0107 | 0.0001 | 0.3591 | 0.0113 | allowed |
| 4.039 | V4 (Au d 49% and O p 46%) | C1 (K s 28%, Pb p 24% and O p 14%) | 0.0000, 0.0000, 0.0000 | 0.0000 | 0.0000 | 0.0000 | forbidden |
| 4.205 | V2 (O p 56%, Au d 21% and Pb s 14%) | C3 (O p 40%, Au d 29% and Pb p 10%) | 0.0000, 0.0000, 0.0000 | 0.0000 | 0.0000 | 0.0000 | forbidden |
| 4.364 | V1 (Au d 55%, O p 22% and Au s 17%) | C4 (O p 34%, Pb p 32% and Au d 11%) | 0.0000, 0.0000, 0.0000 | 0.0000 | 0.0000 | 0.0000 | forbidden |
| 4.404 | V5 (Au d 50% and O p 42%) | C1 (K s 28%, Pb p 24% and O p 14%) | 0.0171, 0.0924, 0.1274 | 0.0198 | 0.1068 | 0.1473 | allowed |
| 4.407 | V3 (O p 54% and Pb s 27%) | C2 (Pb p 35%, O p 30% and Au d 13%) | 0.0000, 0.0000, 0.0000 | 0.0000 | 0.0000 | 0.0000 | forbidden |
| 4.546 | V2 (O p 56%, Au d 21% and Pb s 14%) | C4 (O p 34%, Pb p 32% and Au d 11%) | 0.0000, 0.4520, 0.0001 | 0.0000 | 0.5393 | 0.0001 | allowed |

The lowest transition, at (0.4, 0.5, 0), goes from O p 62%, Au d 17% and Pb s 13% to O p 30%, Pb p 23%, Au p 20% and Pb s 12%. It is weak, with f = 0.047 along x. The lowest allowed one at the points listed lies 0.091 eV higher, at (-0.312, 0.5, 0.167).

#### The spectrum

These are rows of VASP's imaginary part, every 0.1 eV and then every 0.5, on the 8×7×3 mesh, from just under the gap, before any shift.

```
  frequency dependent IMAGINARY DIELECTRIC FUNCTION (independent particle, no local field effects) density-density
     E(ev)      X         Y         Z
    2.000000    0.000003    0.000000    0.000000
    2.100000    0.000686    0.000019    0.000011
    2.200000    0.030357    0.002879    0.000728
    2.300000    0.287835    0.067687    0.009872
    2.400000    0.640396    0.254985    0.025909
    2.500000    0.728377    0.209067    0.040152
    2.600000    2.301695    0.478539    0.233631
    2.700000    4.505044    1.219309    0.603386
    2.800000    4.956650    1.110473    0.622978
    2.900000    3.032927    0.916524    0.546205
    3.000000    2.302395    1.611602    0.682891
    3.100000    4.908070    2.931009    0.778224
    3.200000    9.963038    3.545059    0.923700
    3.300000   10.252078    3.350189    1.018803
    3.400000   11.148951    4.462184    0.933701
    3.500000   10.340988    5.464173    0.925134
    3.600000    7.185533    5.241720    1.030678
    3.700000    5.225414    5.038189    0.965758
    3.800000    5.321239    5.062047    1.095240
    3.900000    4.644434    5.202824    1.684709
    4.000000    4.465231    5.281980    2.544204
    4.100000    5.713944    5.097890    4.156242
    4.200000    6.482155    5.363047    4.664453
    4.300000    6.499870    6.327989    4.876958
    4.400000    4.606853    6.143911    5.602686
    4.500000    4.168072    5.228751    6.520985
    4.600000    5.317068    5.466405    6.509598
    4.700000    5.116303    5.960819    6.655599
    4.800000    4.359522    5.533596    6.691355
    4.900000    3.989999    5.803382    5.986788
    5.000000    3.523200    6.199798    5.090945
    5.100000    3.913197    5.763119    5.115624
    5.200000    5.032076    5.724840    5.582077
    5.300000    5.281176    5.294031    6.020994
    5.400000    4.062636    4.629724    6.163670
    5.500000    3.279721    3.826014    6.684332
    5.600000    3.342448    3.989710    7.629596
    5.700000    3.494581    4.296937    7.617522
    5.800000    3.300967    4.536694    7.546821
    5.900000    3.457540    4.035235    6.703628
    6.000000    3.707784    3.482041    6.021436
    6.100000    3.979689    3.673927    5.939618
    6.200000    3.948811    3.573227    5.596119
    6.300000    3.676760    3.711337    5.648829
    6.400000    2.991146    3.844349    6.377580
    6.500000    2.902815    4.085497    6.581138
    6.600000    3.267600    4.184434    5.565366
    6.700000    3.271460    3.914674    4.877402
    6.800000    2.739450    3.358621    4.777558
    6.900000    2.414299    3.111347    4.782467
    7.000000    2.316233    3.270219    4.197164
    7.100000    2.216325    3.290525    4.108823
    7.200000    2.061893    3.099971    4.308500
    7.300000    2.068204    2.903656    4.331852
    7.400000    2.674532    3.086219    4.286131
    7.500000    3.015069    3.212498    3.911220
    7.600000    2.862128    3.077592    3.837029
    7.700000    2.730430    2.853105    3.720821
    7.800000    2.673338    3.011471    3.843713
    7.900000    2.859312    3.020411    3.926729
    8.000000    2.855001    2.994046    3.815725
    8.100000    2.619602    3.420233    3.524375
    8.200000    2.705798    3.443995    3.100984
    8.300000    2.745928    2.767039    2.946733
    8.400000    2.513419    2.519070    2.880007
    8.500000    2.550937    2.378527    2.817647
    8.600000    2.759496    2.424502    2.614169
    8.700000    2.794297    2.535135    2.467182
    8.800000    2.708303    2.420630    2.473994
    8.900000    2.536881    2.476052    2.459865
    9.000000    2.253064    2.670866    2.343793
    9.100000    1.900984    2.589134    2.240055
    9.200000    1.783907    2.312089    2.316786
    9.300000    1.908172    2.129884    2.371985
    9.400000    1.974906    1.984610    2.328362
    9.500000    1.886170    1.911267    2.416262
    9.600000    1.896243    1.912844    2.462599
    9.700000    2.004094    1.872376    2.440422
    9.800000    2.162230    1.822972    2.307349
    9.900000    2.122659    1.765503    2.208195
   10.000000    2.164828    1.707591    2.032843
   10.100000    2.128259    1.727300    1.831466
   10.200000    2.101591    1.749870    1.857706
   10.300000    2.006022    1.783430    2.259664
   10.400000    2.074596    1.736551    2.519476
   10.500000    2.411905    1.754873    2.573078
   10.600000    2.356794    1.752829    2.427523
   10.700000    2.132481    1.646073    2.091971
   10.800000    1.984979    1.570305    1.826006
   10.900000    2.002191    1.576740    1.764239
   11.000000    2.035331    1.624504    1.687709
   11.100000    1.868787    1.815744    1.583293
   11.200000    1.833599    1.858573    1.439515
   11.300000    1.868000    1.793176    1.382086
   11.400000    1.802674    1.683219    1.420922
   11.500000    1.687349    1.563196    1.390226
   11.600000    1.635578    1.514765    1.368439
   11.700000    1.566281    1.436102    1.455556
   11.800000    1.549162    1.344595    1.425494
   11.900000    1.552583    1.300460    1.324136
   12.000000    1.668994    1.332168    1.321632
   12.100000    1.712321    1.364188    1.371064
   12.200000    1.612433    1.344315    1.404396
   12.500000    1.415766    1.170914    1.236888
   13.000000    1.346176    1.249778    1.264677
   13.500000    1.410624    1.405679    1.004036
   14.000000    1.400241    1.449189    1.027015
   14.500000    1.357363    1.334190    0.954926
   15.000000    1.266441    1.251988    0.922039
   15.500000    1.228065    1.146068    0.891052
   16.000000    1.133077    1.113600    0.848521
   16.500000    1.085092    1.081651    0.889419
   17.000000    1.174326    1.086372    0.941255
   17.500000    1.206049    0.936777    0.833656
   18.000000    0.997598    0.889522    0.794194
   18.500000    0.832451    0.934922    0.765710
   19.000000    0.907525    0.969632    0.891940
   19.500000    0.836422    0.921821    0.918713
   20.000000    1.045185    1.004296    1.055207
   20.500000    0.889132    0.988413    0.971118
   21.000000    1.117017    1.376418    1.051982
   21.500000    1.143324    1.242918    0.964682
   22.000000    1.229899    1.037378    1.071217
   22.500000    1.221208    1.185527    1.505223
   23.000000    1.383949    1.370114    1.632694
   23.500000    1.131795    1.189941    1.318573
   24.000000    0.850526    0.861344    0.897174
```

Every transition under 30 eV was moved up by the 0.512 eV that brings the gap to HSE06's, with its dipole kept, and ε₁ was found again. That takes the mean static permittivity from 5.17 to 4.82, with principal values from 4.47 to 5.23.

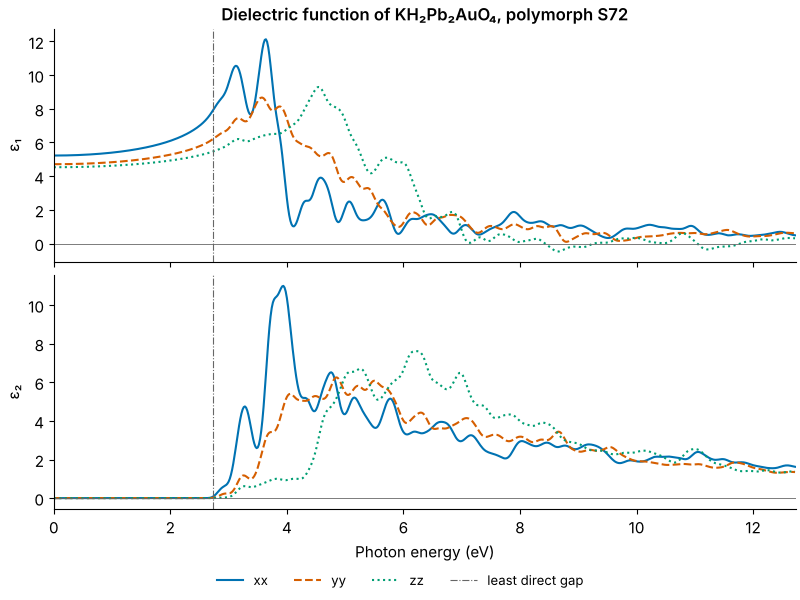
The real (top) and imaginary (bottom) diagonal parts of the dielectric tensor from independent transitions in r²SCAN+rVV10, moved up by 0.51 eV to HSE06's gap, smoothed by 0.05 eV.

The table gives the tensor that results, in the axes above, each value as a mean over 0.02 eV. The complex index is n + ik = √ε, the absorption coefficient is α = 4πk/λ, and the reflectance face on is |(√ε − 1)/(√ε + 1)|². In the table n, k and α are those of the mean of the tensor's diagonal, and R is the mean over its three principal polarisations.

| Energy (eV) | ε₁ xx | ε₁ yy | ε₁ zz | ε₁ xy | ε₁ xz | ε₁ yz | ε₂ xx | ε₂ yy | ε₂ zz | ε₂ xy | ε₂ xz | ε₂ yz | n | k | α (1/µm) | R (%) |
| --- | --- | --- | --- | --- | --- | --- | --- | --- | --- | --- | --- | --- | --- | --- | --- | --- |
| 0.0 | 5.22 | 4.71 | 4.53 | 0.01 | 0.00 | 0.12 | 0.00 | 0.00 | 0.00 | 0.00 | 0.00 | 0.00 | 2.196 | 0.000 | 0.00 | 14.0 |
| 0.5 | 5.27 | 4.74 | 4.55 | 0.01 | 0.00 | 0.13 | 0.00 | 0.00 | 0.00 | 0.00 | 0.00 | 0.00 | 2.203 | 0.000 | 0.00 | 14.1 |
| 1.0 | 5.40 | 4.83 | 4.62 | 0.01 | 0.00 | 0.14 | 0.00 | 0.00 | 0.00 | 0.00 | 0.00 | 0.00 | 2.224 | 0.000 | 0.00 | 14.4 |
| 1.5 | 5.65 | 5.00 | 4.74 | 0.01 | 0.00 | 0.16 | 0.00 | 0.00 | 0.00 | 0.00 | 0.00 | 0.00 | 2.264 | 0.000 | 0.00 | 15.0 |
| 1.8 | 5.89 | 5.15 | 4.84 | 0.01 | 0.00 | 0.18 | 0.00 | 0.00 | 0.00 | 0.00 | 0.00 | 0.00 | 2.300 | 0.000 | 0.00 | 15.5 |
| 1.9 | 5.98 | 5.21 | 4.88 | 0.01 | 0.00 | 0.19 | 0.00 | 0.00 | 0.00 | 0.00 | 0.00 | 0.00 | 2.315 | 0.000 | 0.00 | 15.7 |
| 2.0 | 6.10 | 5.28 | 4.93 | 0.01 | 0.00 | 0.20 | 0.00 | 0.00 | 0.00 | 0.00 | 0.00 | 0.00 | 2.331 | 0.000 | 0.00 | 15.9 |
| 2.1 | 6.22 | 5.35 | 4.98 | 0.01 | 0.00 | 0.22 | 0.00 | 0.00 | 0.00 | 0.00 | 0.00 | 0.00 | 2.349 | 0.000 | 0.00 | 16.2 |
| 2.2 | 6.37 | 5.44 | 5.03 | 0.01 | 0.00 | 0.23 | 0.00 | 0.00 | 0.00 | 0.00 | 0.00 | 0.00 | 2.369 | 0.000 | 0.00 | 16.5 |
| 2.3 | 6.54 | 5.54 | 5.09 | 0.01 | 0.00 | 0.25 | 0.00 | 0.00 | 0.00 | 0.00 | 0.00 | 0.00 | 2.392 | 0.000 | 0.00 | 16.8 |
| 2.4 | 6.74 | 5.65 | 5.16 | 0.01 | 0.00 | 0.27 | 0.00 | 0.00 | 0.00 | 0.00 | 0.00 | 0.00 | 2.419 | 0.000 | 0.00 | 17.1 |
| 2.5 | 6.98 | 5.77 | 5.24 | 0.02 | 0.00 | 0.30 | 0.00 | 0.00 | 0.00 | 0.00 | 0.00 | 0.00 | 2.449 | 0.000 | 0.00 | 17.6 |
| 2.6 | 7.29 | 5.93 | 5.32 | 0.02 | 0.01 | 0.33 | 0.00 | 0.00 | 0.00 | 0.00 | 0.00 | 0.00 | 2.486 | 0.000 | 0.00 | 18.0 |
| 2.7 | 7.72 | 6.12 | 5.43 | 0.02 | 0.01 | 0.37 | 0.00 | 0.00 | 0.00 | 0.00 | 0.00 | 0.00 | 2.534 | 0.000 | 0.00 | 18.7 |
| 2.8 | 8.31 | 6.39 | 5.55 | 0.02 | 0.02 | 0.43 | 0.24 | 0.05 | 0.01 | 0.01 | 0.01 | 0.00 | 2.598 | 0.019 | 0.54 | 19.5 |
| 2.9 | 8.68 | 6.60 | 5.68 | -0.01 | 0.00 | 0.52 | 0.63 | 0.24 | 0.02 | 0.01 | 0.03 | -0.01 | 2.644 | 0.056 | 1.65 | 20.1 |
| 3.0 | 9.44 | 6.77 | 5.88 | 0.02 | -0.01 | 0.69 | 0.68 | 0.22 | 0.03 | -0.03 | 0.01 | 0.02 | 2.714 | 0.057 | 1.73 | 21.0 |
| 3.1 | 10.72 | 7.36 | 6.17 | 0.05 | 0.01 | 0.92 | 2.04 | 0.40 | 0.19 | 0.02 | 0.02 | 0.24 | 2.847 | 0.155 | 4.86 | 22.7 |
| 3.2 | 10.27 | 7.49 | 6.22 | -0.01 | 0.00 | 0.82 | 4.28 | 1.15 | 0.57 | 0.05 | 0.06 | 0.70 | 2.849 | 0.351 | 11.39 | 23.4 |
| 3.3 | 8.23 | 7.14 | 6.04 | -0.03 | -0.05 | 0.45 | 5.02 | 1.16 | 0.64 | 0.01 | 0.04 | 0.69 | 2.704 | 0.420 | 14.05 | 22.4 |
| 3.4 | 7.35 | 7.68 | 6.15 | -0.03 | -0.05 | 0.54 | 3.27 | 0.90 | 0.54 | -0.02 | 0.03 | 0.51 | 2.673 | 0.293 | 10.11 | 21.5 |
| 3.5 | 9.43 | 8.54 | 6.32 | 0.00 | -0.11 | 0.74 | 2.25 | 1.50 | 0.67 | 0.01 | 0.03 | 0.71 | 2.857 | 0.258 | 9.14 | 23.3 |
| 3.6 | 12.33 | 8.77 | 6.42 | -0.07 | -0.14 | 0.74 | 4.30 | 2.73 | 0.76 | 0.03 | -0.07 | 1.11 | 3.058 | 0.425 | 15.50 | 25.9 |
| 3.7 | 11.63 | 7.96 | 6.49 | -0.22 | -0.10 | 0.28 | 9.41 | 3.54 | 0.91 | -0.10 | -0.18 | 1.43 | 3.044 | 0.759 | 28.47 | 27.5 |
| 3.8 | 7.69 | 7.92 | 6.52 | 0.00 | 0.07 | -0.05 | 10.38 | 3.33 | 1.02 | -0.36 | -0.21 | 1.27 | 2.849 | 0.862 | 33.19 | 27.4 |
| 3.9 | 6.20 | 8.26 | 6.52 | 0.29 | 0.15 | -0.20 | 10.98 | 4.30 | 0.97 | -0.18 | -0.11 | 1.17 | 2.814 | 0.962 | 38.02 | 28.3 |
| 4.0 | 2.35 | 7.46 | 6.79 | 0.07 | 0.14 | -0.26 | 10.77 | 5.37 | 0.91 | 0.13 | 0.03 | 1.15 | 2.595 | 1.095 | 44.41 | 29.4 |
| 4.1 | 0.76 | 6.27 | 7.03 | 0.02 | 0.06 | -0.50 | 7.56 | 5.38 | 1.02 | -0.29 | 0.00 | 1.17 | 2.376 | 0.979 | 40.68 | 27.8 |
| 4.2 | 1.49 | 6.03 | 7.29 | 0.31 | 0.08 | -0.62 | 5.38 | 5.04 | 0.98 | 0.01 | 0.03 | 0.97 | 2.363 | 0.804 | 34.23 | 24.9 |
| 4.3 | 2.74 | 5.77 | 7.97 | 0.17 | 0.09 | -0.65 | 5.23 | 5.03 | 1.05 | -0.04 | 0.00 | 0.96 | 2.465 | 0.765 | 33.32 | 24.5 |
| 4.4 | 2.34 | 5.77 | 8.60 | 0.22 | 0.10 | -0.93 | 4.84 | 5.13 | 1.60 | 0.17 | 0.12 | 0.93 | 2.485 | 0.777 | 34.63 | 24.8 |
| 4.5 | 3.66 | 5.32 | 9.28 | -0.04 | -0.03 | -1.12 | 4.34 | 5.35 | 2.40 | 0.13 | 0.11 | 0.54 | 2.588 | 0.779 | 35.53 | 24.7 |
| 4.6 | 3.99 | 5.12 | 9.26 | 0.01 | -0.07 | -0.83 | 5.56 | 5.11 | 3.97 | -0.13 | 0.08 | 0.21 | 2.641 | 0.924 | 43.08 | 26.2 |
| 4.7 | 3.44 | 5.45 | 8.35 | 0.25 | -0.08 | -0.59 | 6.34 | 5.24 | 4.62 | -0.09 | -0.05 | 0.45 | 2.611 | 1.034 | 49.28 | 27.1 |
| 4.8 | 1.85 | 5.12 | 8.14 | 0.30 | 0.05 | -0.95 | 6.66 | 6.24 | 4.85 | 0.11 | -0.03 | 0.60 | 2.530 | 1.169 | 56.87 | 28.9 |
| 4.9 | 1.02 | 3.85 | 8.01 | 0.18 | 0.04 | -1.25 | 4.88 | 6.24 | 5.49 | 0.23 | 0.06 | 0.24 | 2.377 | 1.164 | 57.83 | 27.8 |
| 5.0 | 2.25 | 3.57 | 7.39 | 0.12 | -0.04 | -1.14 | 4.13 | 5.33 | 6.41 | 0.21 | 0.08 | -0.33 | 2.376 | 1.113 | 56.41 | 25.2 |
| 5.1 | 2.64 | 4.06 | 6.32 | 0.02 | -0.11 | -0.55 | 5.13 | 5.40 | 6.55 | 0.35 | -0.01 | -0.53 | 2.398 | 1.187 | 61.36 | 26.1 |
| 5.2 | 1.54 | 3.70 | 5.90 | -0.20 | -0.02 | -0.19 | 5.20 | 5.91 | 6.61 | 0.14 | -0.08 | -0.22 | 2.311 | 1.277 | 67.32 | 27.3 |
| 5.3 | 1.36 | 3.12 | 4.93 | 0.01 | 0.02 | -0.12 | 4.48 | 5.62 | 6.75 | 0.02 | -0.04 | 0.00 | 2.188 | 1.284 | 68.96 | 26.3 |
| 5.4 | 1.42 | 3.44 | 4.16 | -0.02 | 0.01 | -0.07 | 4.03 | 5.68 | 6.08 | 0.14 | -0.04 | 0.35 | 2.129 | 1.237 | 67.69 | 25.0 |
| 5.5 | 1.81 | 2.71 | 4.21 | -0.04 | 0.07 | -0.31 | 3.56 | 6.22 | 5.17 | 0.07 | -0.02 | 0.65 | 2.083 | 1.195 | 66.62 | 23.8 |
| 5.6 | 2.64 | 2.13 | 4.90 | -0.05 | -0.02 | -0.76 | 3.84 | 5.79 | 5.07 | 0.12 | 0.00 | 0.79 | 2.132 | 1.149 | 65.20 | 24.0 |
| 5.7 | 2.51 | 1.84 | 5.15 | -0.09 | 0.03 | -1.17 | 4.94 | 5.74 | 5.53 | -0.01 | -0.10 | 0.50 | 2.172 | 1.244 | 71.89 | 26.3 |
| 5.8 | 1.28 | 1.24 | 4.99 | 0.09 | 0.15 | -1.23 | 5.30 | 5.36 | 5.99 | 0.05 | -0.09 | 0.09 | 2.072 | 1.339 | 78.69 | 27.9 |
| 5.9 | 0.39 | 0.92 | 4.75 | -0.02 | 0.22 | -1.06 | 4.22 | 4.75 | 6.16 | 0.18 | 0.07 | 0.04 | 1.931 | 1.306 | 78.10 | 27.1 |
| 6.0 | 0.88 | 1.16 | 4.91 | -0.09 | 0.09 | -1.40 | 3.31 | 3.89 | 6.55 | 0.12 | 0.17 | -0.04 | 1.931 | 1.188 | 72.22 | 24.2 |
| 6.1 | 1.46 | 1.87 | 4.29 | -0.14 | 0.02 | -1.38 | 3.30 | 3.93 | 7.52 | 0.09 | 0.13 | -0.56 | 2.009 | 1.223 | 75.63 | 23.6 |
| 6.2 | 1.44 | 1.84 | 3.27 | -0.17 | 0.03 | -1.11 | 3.51 | 4.27 | 7.61 | 0.00 | 0.10 | -0.79 | 1.970 | 1.302 | 81.83 | 24.6 |
| 6.3 | 1.52 | 1.57 | 2.39 | -0.11 | -0.01 | -0.92 | 3.31 | 4.51 | 7.63 | -0.10 | 0.20 | -0.94 | 1.910 | 1.349 | 86.13 | 25.0 |
| 6.4 | 1.70 | 0.97 | 1.39 | 0.00 | -0.15 | -0.61 | 3.43 | 4.13 | 6.85 | -0.10 | 0.10 | -1.00 | 1.782 | 1.349 | 87.48 | 24.9 |
| 6.5 | 1.78 | 1.28 | 1.61 | 0.04 | -0.10 | -0.44 | 3.66 | 3.51 | 6.01 | -0.08 | -0.06 | -0.91 | 1.763 | 1.247 | 82.12 | 22.8 |
| 6.6 | 1.48 | 1.54 | 1.59 | 0.13 | 0.16 | -0.32 | 3.98 | 3.66 | 5.99 | -0.04 | -0.07 | -0.80 | 1.780 | 1.276 | 85.33 | 23.4 |
| 6.7 | 1.12 | 1.56 | 1.58 | 0.12 | 0.20 | -0.42 | 3.94 | 3.57 | 5.64 | 0.12 | 0.27 | -0.77 | 1.736 | 1.262 | 85.72 | 23.2 |
| 6.8 | 0.64 | 1.73 | 1.87 | -0.02 | -0.15 | -0.35 | 3.76 | 3.70 | 5.64 | 0.15 | 0.40 | -0.98 | 1.732 | 1.260 | 86.86 | 23.3 |
| 6.9 | 0.57 | 1.67 | 1.87 | -0.09 | -0.35 | -0.04 | 3.07 | 3.83 | 6.27 | 0.07 | 0.13 | -1.12 | 1.727 | 1.271 | 88.87 | 23.3 |
| 7.0 | 1.04 | 1.59 | 0.73 | -0.04 | -0.19 | 0.42 | 2.89 | 4.07 | 6.62 | 0.00 | -0.05 | -0.92 | 1.700 | 1.332 | 94.48 | 24.0 |
| 7.1 | 1.14 | 1.17 | -0.03 | -0.02 | -0.12 | 0.39 | 3.21 | 4.18 | 5.68 | 0.06 | 0.05 | -0.35 | 1.610 | 1.354 | 97.42 | 25.1 |
| 7.2 | 0.70 | 0.74 | 0.11 | -0.10 | -0.21 | 0.05 | 3.28 | 3.96 | 4.94 | 0.02 | 0.05 | -0.29 | 1.518 | 1.338 | 97.63 | 25.0 |
| 7.3 | 0.47 | 0.58 | 0.44 | -0.04 | -0.24 | -0.01 | 2.81 | 3.43 | 4.77 | -0.07 | -0.03 | -0.43 | 1.449 | 1.266 | 93.64 | 23.4 |
| 7.4 | 0.67 | 0.91 | 0.19 | 0.05 | -0.22 | 0.12 | 2.44 | 3.11 | 4.81 | -0.03 | -0.11 | -0.42 | 1.431 | 1.206 | 90.47 | 21.6 |
| 7.5 | 0.89 | 1.08 | 0.13 | 0.04 | -0.18 | 0.05 | 2.33 | 3.26 | 4.27 | 0.04 | -0.16 | -0.21 | 1.425 | 1.154 | 87.71 | 20.6 |
| 7.6 | 1.02 | 0.95 | 0.51 | 0.00 | -0.13 | -0.19 | 2.24 | 3.31 | 4.09 | 0.05 | -0.19 | -0.33 | 1.440 | 1.116 | 85.98 | 19.6 |
| 7.7 | 1.19 | 0.81 | 0.57 | 0.01 | -0.05 | -0.06 | 2.08 | 3.12 | 4.29 | 0.02 | -0.22 | -0.52 | 1.437 | 1.101 | 85.90 | 19.0 |
| 7.8 | 1.66 | 0.99 | 0.46 | 0.02 | -0.01 | -0.01 | 2.04 | 2.90 | 4.33 | 0.07 | -0.16 | -0.46 | 1.466 | 1.054 | 83.33 | 18.2 |
| 7.9 | 1.96 | 1.19 | 0.18 | -0.03 | -0.02 | 0.03 | 2.58 | 3.06 | 4.31 | 0.07 | -0.16 | -0.52 | 1.518 | 1.092 | 87.48 | 19.6 |
| 8.0 | 1.60 | 1.02 | 0.06 | -0.02 | 0.01 | 0.09 | 3.01 | 3.22 | 3.96 | 0.02 | -0.18 | -0.50 | 1.484 | 1.144 | 92.77 | 20.8 |
| 8.1 | 1.27 | 0.83 | 0.18 | 0.04 | 0.04 | 0.15 | 2.89 | 3.10 | 3.82 | 0.07 | -0.14 | -0.50 | 1.435 | 1.140 | 93.60 | 20.5 |
| 8.2 | 1.20 | 0.89 | 0.20 | -0.05 | 0.03 | 0.24 | 2.74 | 2.86 | 3.73 | 0.15 | -0.19 | -0.49 | 1.408 | 1.104 | 91.74 | 19.6 |
| 8.3 | 1.31 | 1.09 | 0.33 | -0.12 | 0.15 | 0.34 | 2.66 | 2.98 | 3.81 | 0.04 | -0.18 | -0.37 | 1.447 | 1.088 | 91.57 | 19.3 |
| 8.4 | 1.32 | 0.91 | 0.07 | -0.07 | 0.15 | 0.29 | 2.84 | 3.05 | 3.94 | 0.03 | -0.09 | -0.22 | 1.438 | 1.140 | 97.05 | 20.7 |
| 8.5 | 1.05 | 1.03 | -0.16 | -0.10 | 0.18 | 0.22 | 2.89 | 2.97 | 3.83 | 0.04 | -0.07 | -0.21 | 1.403 | 1.151 | 99.19 | 21.1 |
| 8.6 | 0.99 | 1.01 | -0.47 | -0.11 | 0.17 | 0.20 | 2.64 | 3.36 | 3.59 | -0.02 | 0.01 | -0.15 | 1.369 | 1.168 | 101.77 | 21.9 |
| 8.7 | 1.13 | 0.35 | -0.47 | -0.04 | 0.14 | 0.07 | 2.67 | 3.50 | 3.13 | -0.08 | 0.02 | -0.15 | 1.315 | 1.179 | 103.94 | 22.6 |
| 8.8 | 0.96 | 0.02 | -0.27 | 0.03 | 0.15 | 0.08 | 2.75 | 2.84 | 2.94 | -0.01 | 0.05 | -0.26 | 1.243 | 1.144 | 102.01 | 22.1 |
| 8.9 | 0.91 | 0.29 | -0.18 | -0.02 | 0.12 | 0.12 | 2.54 | 2.52 | 2.89 | 0.04 | 0.12 | -0.24 | 1.226 | 1.079 | 97.36 | 20.1 |
| 9.0 | 1.08 | 0.43 | -0.20 | -0.01 | 0.04 | 0.10 | 2.54 | 2.40 | 2.85 | 0.01 | 0.14 | -0.23 | 1.239 | 1.047 | 95.52 | 19.3 |
| 9.1 | 1.05 | 0.63 | -0.24 | 0.01 | -0.03 | 0.06 | 2.74 | 2.42 | 2.65 | 0.08 | 0.12 | -0.25 | 1.251 | 1.042 | 96.07 | 19.2 |
| 9.2 | 0.81 | 0.58 | -0.08 | -0.09 | -0.07 | 0.06 | 2.80 | 2.54 | 2.47 | 0.10 | 0.05 | -0.31 | 1.239 | 1.050 | 97.87 | 19.2 |
| 9.3 | 0.62 | 0.55 | 0.04 | -0.12 | -0.04 | 0.11 | 2.72 | 2.43 | 2.48 | 0.04 | -0.03 | -0.36 | 1.220 | 1.042 | 98.24 | 18.9 |
| 9.4 | 0.42 | 0.65 | 0.04 | -0.13 | 0.03 | 0.18 | 2.57 | 2.46 | 2.47 | 0.00 | 0.00 | -0.39 | 1.203 | 1.038 | 98.85 | 18.8 |
| 9.5 | 0.30 | 0.59 | 0.04 | -0.10 | -0.02 | 0.24 | 2.29 | 2.65 | 2.36 | -0.03 | 0.04 | -0.38 | 1.175 | 1.035 | 99.64 | 19.0 |
| 9.6 | 0.39 | 0.25 | 0.16 | -0.08 | -0.02 | 0.31 | 1.94 | 2.62 | 2.25 | -0.03 | 0.01 | -0.37 | 1.130 | 1.005 | 97.76 | 18.3 |
| 9.7 | 0.68 | 0.14 | 0.31 | -0.07 | -0.02 | 0.37 | 1.78 | 2.34 | 2.29 | -0.03 | -0.01 | -0.31 | 1.128 | 0.948 | 93.19 | 16.8 |
| 9.8 | 0.90 | 0.18 | 0.29 | -0.10 | 0.02 | 0.41 | 1.88 | 2.14 | 2.37 | -0.02 | 0.00 | -0.24 | 1.149 | 0.928 | 92.19 | 16.5 |
| 9.9 | 0.87 | 0.23 | 0.30 | -0.11 | -0.01 | 0.42 | 1.98 | 2.01 | 2.33 | -0.08 | 0.03 | -0.17 | 1.145 | 0.920 | 92.29 | 16.4 |
| 10.0 | 0.89 | 0.35 | 0.35 | -0.06 | -0.05 | 0.41 | 1.89 | 1.91 | 2.40 | -0.11 | 0.00 | -0.10 | 1.154 | 0.895 | 90.75 | 15.5 |
| 10.1 | 1.01 | 0.41 | 0.27 | -0.03 | -0.03 | 0.37 | 1.89 | 1.91 | 2.47 | -0.08 | -0.07 | -0.08 | 1.167 | 0.895 | 91.59 | 15.4 |
| 10.2 | 1.13 | 0.42 | 0.13 | -0.02 | 0.07 | 0.40 | 1.98 | 1.88 | 2.45 | -0.08 | -0.06 | -0.06 | 1.169 | 0.900 | 93.05 | 15.9 |
| 10.3 | 1.07 | 0.44 | 0.06 | -0.01 | 0.05 | 0.39 | 2.16 | 1.83 | 2.32 | -0.06 | 0.06 | 0.05 | 1.159 | 0.906 | 94.53 | 16.2 |
| 10.4 | 0.96 | 0.46 | 0.02 | -0.03 | -0.04 | 0.29 | 2.13 | 1.77 | 2.23 | -0.07 | 0.03 | 0.06 | 1.137 | 0.900 | 94.83 | 16.0 |
| 10.5 | 0.97 | 0.53 | 0.01 | 0.00 | -0.05 | 0.29 | 2.16 | 1.71 | 2.06 | -0.09 | -0.04 | 0.04 | 1.127 | 0.877 | 93.32 | 15.6 |
| 10.6 | 0.87 | 0.60 | 0.14 | 0.02 | 0.00 | 0.29 | 2.14 | 1.73 | 1.86 | -0.06 | -0.06 | 0.08 | 1.122 | 0.850 | 91.34 | 14.8 |
| 10.7 | 0.87 | 0.63 | 0.48 | -0.01 | 0.03 | 0.25 | 2.10 | 1.74 | 1.83 | -0.05 | -0.05 | 0.11 | 1.155 | 0.819 | 88.79 | 13.4 |
| 10.8 | 0.85 | 0.63 | 0.67 | 0.01 | 0.07 | 0.18 | 2.02 | 1.78 | 2.20 | -0.06 | -0.06 | 0.13 | 1.191 | 0.840 | 91.99 | 13.6 |
| 10.9 | 1.07 | 0.60 | 0.42 | -0.01 | 0.10 | 0.12 | 2.03 | 1.74 | 2.50 | -0.05 | 0.00 | 0.06 | 1.204 | 0.869 | 95.98 | 14.3 |
| 11.0 | 1.00 | 0.64 | 0.14 | -0.01 | 0.08 | 0.20 | 2.38 | 1.75 | 2.56 | -0.08 | 0.04 | -0.02 | 1.204 | 0.926 | 103.22 | 16.0 |
| 11.1 | 0.63 | 0.57 | -0.21 | 0.02 | 0.06 | 0.28 | 2.39 | 1.77 | 2.46 | -0.08 | 0.06 | 0.06 | 1.132 | 0.975 | 109.65 | 17.9 |
| 11.2 | 0.50 | 0.54 | -0.38 | 0.03 | 0.05 | 0.23 | 2.16 | 1.66 | 2.14 | -0.07 | 0.08 | 0.17 | 1.053 | 0.942 | 106.98 | 18.0 |
| 11.3 | 0.53 | 0.60 | -0.31 | 0.03 | 0.02 | 0.15 | 1.99 | 1.58 | 1.86 | -0.06 | 0.10 | 0.17 | 1.026 | 0.881 | 100.95 | 16.6 |
| 11.4 | 0.63 | 0.70 | -0.19 | 0.03 | -0.03 | 0.11 | 1.98 | 1.57 | 1.77 | -0.07 | 0.09 | 0.17 | 1.048 | 0.847 | 97.90 | 15.4 |
| 11.5 | 0.54 | 0.79 | -0.19 | 0.06 | -0.05 | 0.09 | 2.05 | 1.61 | 1.70 | -0.09 | 0.07 | 0.14 | 1.051 | 0.850 | 99.03 | 15.6 |
| 11.6 | 0.46 | 0.82 | -0.16 | 0.11 | -0.07 | 0.08 | 1.89 | 1.79 | 1.60 | -0.07 | 0.06 | 0.17 | 1.041 | 0.845 | 99.30 | 15.7 |
| 11.7 | 0.56 | 0.63 | -0.11 | 0.13 | -0.07 | 0.00 | 1.83 | 1.87 | 1.46 | 0.00 | 0.01 | 0.17 | 1.027 | 0.836 | 99.12 | 15.5 |
| 11.8 | 0.54 | 0.51 | 0.04 | 0.08 | -0.05 | -0.04 | 1.87 | 1.80 | 1.38 | 0.05 | 0.01 | 0.11 | 1.021 | 0.825 | 98.63 | 14.8 |
| 11.9 | 0.45 | 0.41 | 0.12 | 0.02 | -0.06 | -0.05 | 1.82 | 1.70 | 1.42 | 0.06 | 0.03 | 0.07 | 1.002 | 0.821 | 99.04 | 14.6 |
| 12.0 | 0.46 | 0.42 | 0.14 | -0.01 | -0.08 | -0.04 | 1.70 | 1.57 | 1.40 | 0.01 | 0.00 | 0.03 | 0.982 | 0.791 | 96.24 | 14.0 |
| 12.1 | 0.49 | 0.45 | 0.22 | 0.01 | -0.07 | -0.05 | 1.65 | 1.52 | 1.37 | -0.04 | -0.04 | 0.02 | 0.986 | 0.766 | 93.97 | 13.2 |
| 12.2 | 0.53 | 0.44 | 0.26 | 0.05 | -0.04 | -0.05 | 1.57 | 1.45 | 1.45 | -0.02 | -0.06 | -0.03 | 0.989 | 0.753 | 93.14 | 12.7 |
| 12.3 | 0.59 | 0.47 | 0.18 | 0.05 | -0.02 | -0.01 | 1.55 | 1.36 | 1.44 | 0.00 | -0.04 | -0.05 | 0.980 | 0.739 | 92.10 | 12.5 |
| 12.4 | 0.68 | 0.57 | 0.21 | 0.03 | -0.01 | 0.01 | 1.55 | 1.30 | 1.33 | 0.02 | -0.04 | -0.05 | 0.990 | 0.705 | 88.56 | 11.5 |
| 12.5 | 0.70 | 0.63 | 0.30 | 0.00 | 0.00 | 0.02 | 1.66 | 1.33 | 1.32 | -0.01 | -0.03 | -0.04 | 1.020 | 0.704 | 89.15 | 11.1 |
| 12.6 | 0.58 | 0.64 | 0.33 | 0.04 | 0.00 | 0.00 | 1.71 | 1.36 | 1.37 | -0.04 | -0.02 | -0.05 | 1.022 | 0.724 | 92.41 | 11.5 |
| 12.7 | 0.49 | 0.61 | 0.31 | 0.08 | -0.01 | 0.02 | 1.63 | 1.35 | 1.40 | -0.01 | -0.02 | -0.10 | 1.001 | 0.730 | 94.00 | 11.8 |
| 13.0 | 0.58 | 0.68 | 0.28 | -0.01 | -0.02 | 0.06 | 1.42 | 1.18 | 1.25 | 0.04 | 0.01 | -0.07 | 0.973 | 0.659 | 86.78 | 10.3 |
| 13.5 | 0.68 | 0.88 | 0.28 | 0.00 | -0.03 | 0.16 | 1.35 | 1.25 | 1.27 | 0.04 | -0.08 | -0.13 | 1.009 | 0.638 | 87.33 | 9.7 |
| 14.0 | 0.85 | 0.84 | 0.32 | 0.00 | 0.04 | 0.24 | 1.41 | 1.41 | 1.01 | -0.02 | -0.07 | 0.03 | 1.026 | 0.622 | 88.22 | 9.5 |
| 14.5 | 0.69 | 0.78 | 0.46 | 0.06 | 0.07 | 0.16 | 1.40 | 1.44 | 1.02 | 0.02 | -0.01 | 0.11 | 1.022 | 0.630 | 92.65 | 9.2 |
| 15.0 | 0.56 | 0.68 | 0.48 | 0.04 | 0.09 | 0.04 | 1.36 | 1.33 | 0.96 | 0.04 | 0.00 | 0.18 | 0.979 | 0.621 | 94.47 | 9.1 |
| 15.5 | 0.65 | 0.63 | 0.60 | 0.00 | 0.03 | 0.02 | 1.26 | 1.25 | 0.92 | 0.00 | 0.02 | 0.11 | 0.983 | 0.582 | 91.37 | 7.9 |
| 16.0 | 0.64 | 0.70 | 0.63 | 0.04 | 0.06 | -0.01 | 1.22 | 1.14 | 0.89 | 0.06 | 0.05 | 0.10 | 0.980 | 0.553 | 89.61 | 7.3 |
| 16.5 | 0.56 | 0.61 | 0.66 | -0.01 | 0.02 | 0.01 | 1.14 | 1.12 | 0.85 | 0.02 | 0.04 | 0.06 | 0.953 | 0.544 | 90.99 | 7.3 |
| 17.0 | 0.71 | 0.67 | 0.74 | 0.01 | 0.01 | 0.04 | 1.09 | 1.08 | 0.89 | 0.03 | 0.02 | 0.02 | 0.987 | 0.518 | 89.19 | 6.4 |
| 17.5 | 0.73 | 0.66 | 0.73 | -0.01 | 0.00 | 0.05 | 1.17 | 1.09 | 0.94 | 0.09 | 0.05 | 0.06 | 0.996 | 0.536 | 95.07 | 6.7 |
| 18.0 | 0.59 | 0.64 | 0.73 | -0.03 | 0.02 | 0.04 | 1.21 | 0.94 | 0.83 | 0.03 | 0.05 | 0.09 | 0.960 | 0.517 | 94.40 | 6.6 |
| 18.5 | 0.47 | 0.77 | 0.77 | -0.07 | -0.05 | -0.01 | 1.00 | 0.89 | 0.80 | -0.01 | 0.04 | 0.06 | 0.945 | 0.474 | 88.84 | 5.9 |
| 19.0 | 0.58 | 0.83 | 0.84 | -0.01 | -0.04 | -0.02 | 0.84 | 0.93 | 0.77 | 0.00 | 0.03 | 0.06 | 0.969 | 0.436 | 83.89 | 4.9 |
| 19.5 | 0.69 | 0.76 | 0.93 | 0.00 | -0.02 | -0.05 | 0.91 | 0.97 | 0.89 | -0.03 | -0.03 | 0.09 | 1.004 | 0.460 | 90.91 | 5.1 |
| 20.0 | 0.77 | 0.84 | 0.95 | -0.01 | 0.00 | -0.04 | 0.84 | 0.92 | 0.92 | 0.02 | -0.03 | 0.06 | 1.023 | 0.436 | 88.46 | 4.5 |
| 20.5 | 0.72 | 0.81 | 0.87 | -0.05 | -0.02 | -0.12 | 1.05 | 1.00 | 1.05 | 0.00 | 0.02 | -0.04 | 1.027 | 0.504 | 104.78 | 6.0 |
| 21.0 | 0.81 | 0.92 | 0.81 | -0.07 | 0.03 | -0.02 | 0.89 | 0.99 | 0.97 | -0.06 | 0.05 | -0.06 | 1.030 | 0.461 | 98.20 | 5.0 |
| 21.5 | 0.86 | 0.88 | 0.79 | -0.04 | -0.07 | 0.00 | 1.11 | 1.37 | 1.05 | -0.12 | 0.10 | 0.00 | 1.070 | 0.550 | 119.75 | 6.7 |
| 22.0 | 0.76 | 0.56 | 0.85 | 0.09 | -0.11 | 0.06 | 1.14 | 1.25 | 0.96 | 0.02 | -0.09 | 0.07 | 1.013 | 0.551 | 122.80 | 7.1 |
| 22.5 | 0.67 | 0.66 | 1.02 | 0.08 | -0.05 | 0.02 | 1.22 | 1.03 | 1.06 | 0.05 | -0.13 | 0.11 | 1.034 | 0.534 | 121.68 | 6.6 |
| 23.0 | 0.50 | 0.57 | 0.79 | -0.08 | 0.06 | -0.13 | 1.22 | 1.19 | 1.50 | 0.00 | -0.08 | 0.07 | 1.016 | 0.642 | 149.68 | 9.3 |
| 23.5 | 0.50 | 0.49 | 0.40 | 0.03 | 0.13 | -0.04 | 1.37 | 1.36 | 1.62 | -0.02 | -0.05 | -0.06 | 0.998 | 0.728 | 173.46 | 11.7 |
| 24.0 | -0.08 | 0.03 | -0.13 | 0.00 | 0.02 | -0.06 | 1.15 | 1.20 | 1.33 | 0.05 | 0.07 | -0.02 | 0.766 | 0.803 | 195.22 | 18.6 |
| 24.5 | 0.11 | 0.10 | -0.10 | 0.00 | -0.04 | -0.02 | 0.85 | 0.86 | 0.90 | -0.02 | 0.00 | -0.05 | 0.673 | 0.648 | 160.91 | 16.4 |
| 25.0 | 0.09 | 0.14 | -0.03 | 0.02 | -0.02 | 0.02 | 0.87 | 0.84 | 0.82 | -0.01 | -0.01 | -0.02 | 0.677 | 0.625 | 158.34 | 15.5 |

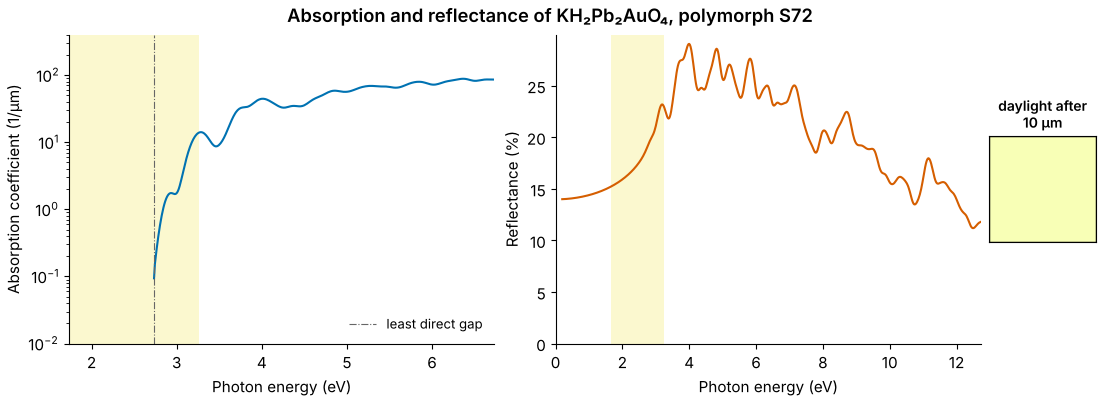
The absorption coefficient of the mean permittivity (left), and the reflectance face on as a mean over polarisations, smoothed by 0.05 eV (middle), moved up by 0.51 eV to HSE06's gap. Yellow marks the visible range. The square is the colour of daylight after 10 µm of the crystal, with no loss to reflection.

Daylight that has passed 10 µm of the crystal has the CIELAB coordinates L* 100, a* -17, b* 37, which is yellow-green. With no shift it has L* 76, a* 48, b* 130, which is orange. Daylight and the eye are the CIE's standards, D65 and the observer of 1931.

These are the most prominent peaks of the mean ε₂ between bands below 13 eV, after smoothing by 0.1 eV. The shares are those of the transitions within 0.25 eV of each, by the shells on which they start and end.

| Energy (eV) | ε₂ | Largest shares |
| --- | --- | --- |
| 3.94 | 5.30 | O p → Pb p 16%, O p → O p 12% and Au d → Pb p 8% |
| 5.18 | 5.71 | O p → Pb p 17% and O p → O p 15% |

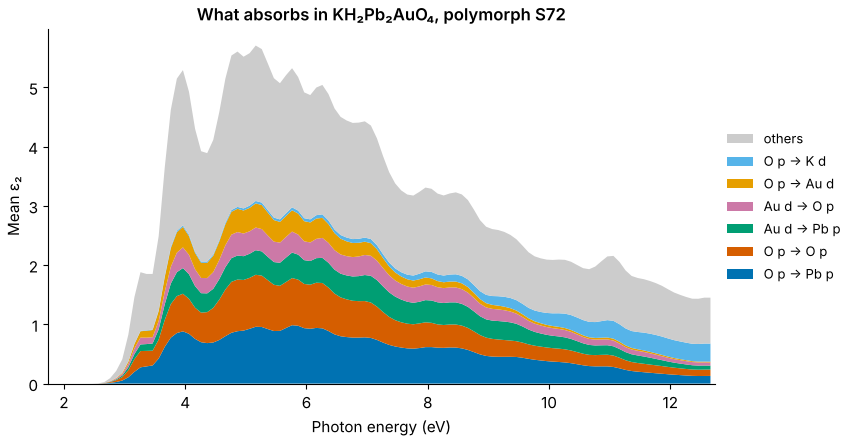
The mean ε₂, moved up by 0.51 eV to HSE06's gap, smoothed by 0.1 eV and split by the shells on which its transitions start and end. The shares are those at the coarser mesh's points, by the states' weights in the atoms' spheres.

#### Energy loss and films

A fast electron loses energy in proportion to −Im(1/ε), which peaks at a plasmon, where ε₁ passes through zero. A peak at which ε₁ stays far from zero comes from transitions between bands, and the main plasmon can lie above the range shown. Local fields, which are left out, move such peaks, and transitions above 30 eV count here only by their static part. The curve is highest near the end of its range, and isn't reliable there, since local fields can damp such a rise strongly and the calculated bands are running out.

A free-standing film of thickness d passes the share |(1 − r²) e^(iδ) / (1 − r² e^(2iδ))|² of the light, with r = (√ε − 1)/(√ε + 1) and δ = 2π √ε d/λ. The table gives it in %, for the mean permittivity.

| Wavelength (nm) | 50 nm | 200 nm | 1000 nm |
| --- | --- | --- | --- |
| 193 | 1.2 | 0.0 | 0.0 |
| 248 | 4.2 | 0.0 | 0.0 |
| 355 | 42.4 | 9.9 | 0.0 |
| 405 | 44.8 | 33.7 | 3.0 |
| 486 | 48.5 | 99.0 | 81.5 |
| 589 | 54.5 | 54.2 | 99.6 |
| 656 | 58.5 | 55.1 | 97.7 |
| 1064 | 76.9 | 84.4 | 78.1 |
| 1550 | 87.3 | 57.5 | 87.2 |
| 2500 | 94.6 | 62.1 | 73.9 |

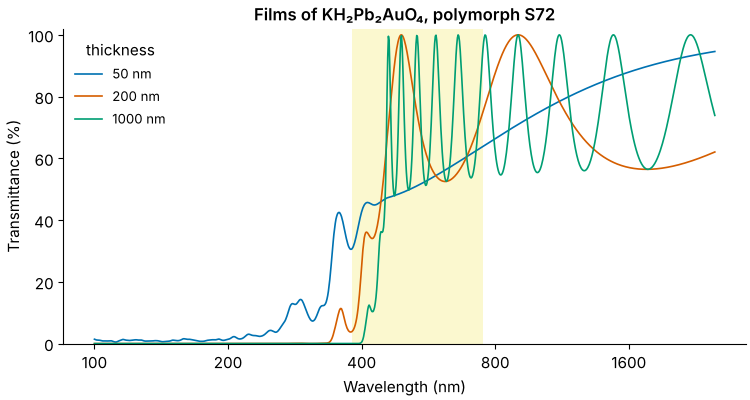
The transmittance of free-standing films of fine grains, with their interference fringes, moved up by 0.51 eV to HSE06's gap. Yellow marks the visible range.

#### Refractive index

Under the gap the principal indices are the roots of the tensor's eigenvalues, and the birefringence is the greatest less the least. The lattice's part, which lowers the index in the infrared, is left out.

| Wavelength (nm) | Least | Middle | Greatest | Mean | Birefringence |
| --- | --- | --- | --- | --- | --- |
| 486 | 2.267 | 2.447 | 2.670 | 2.462 | 0.403 |
| 589 | 2.209 | 2.336 | 2.496 | 2.347 | 0.287 |
| 656 | 2.188 | 2.300 | 2.444 | 2.311 | 0.256 |
| 1064 | 2.140 | 2.223 | 2.338 | 2.234 | 0.198 |
| 1550 | 2.126 | 2.202 | 2.309 | 2.212 | 0.183 |
| 2500 | 2.119 | 2.191 | 2.295 | 2.201 | 0.176 |
| 5000 | 2.115 | 2.186 | 2.288 | 2.196 | 0.173 |

The Abbe number is (n₅₈₉ − 1)/(n₄₈₆ − n₆₅₆) = 1.3471/0.15069 = 9. Infrared phonons and excitons, which are missing, would both lower it.

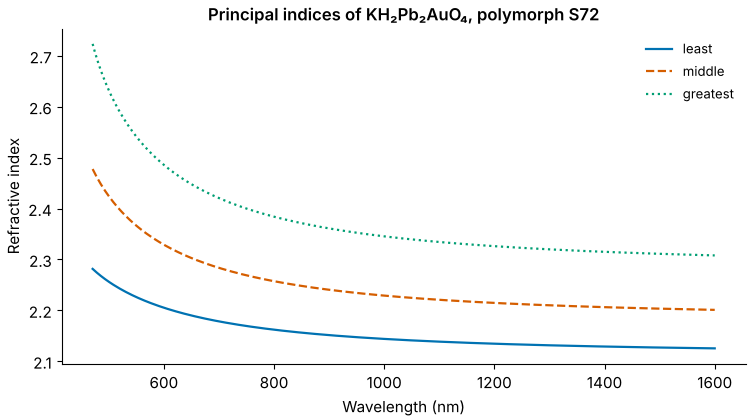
The three principal refractive indices where the crystal doesn't absorb by direct transitions, moved up by 0.51 eV to HSE06's gap. The lattice's part is left out.

Up to 2.05 eV the mean permittivity fits Sellmeier's form n² = 2.7061 + 2.1158 λ²/(λ² − 0.08615), with λ in µm, and misses by 2.9e-04 as a root mean square. From it come the group index, n − λ dn/dλ, and the dispersion of the group velocity, λ³/(2πc²) d²n/dλ². The lattice's part, which turns the dispersion negative in the infrared, is left out.

| Wavelength (nm) | Index | Group index | Dispersion (fs²/mm) |
| --- | --- | --- | --- |
| 656 | 2.313 | 2.600 | 1289 |
| 1064 | 2.235 | 2.320 | 523 |
| 1550 | 2.214 | 2.251 | 317 |
| 2500 | 2.203 | 2.216 | 184 |

#### Excitons

The gap is indirect, so this is the exciton between the two band edges, and not the one that light makes directly. The band structure's run gave the edges' curvatures along x, y and z, as inverse masses in units of the free electron's: 0.478, 0.793, 0.100 for holes and 2.247, 0.336, 0.173 for electrons. Their means are 0.457 and 0.919, so the reduced mass is μ = 1/(0.457 + 0.919) = 0.727. With the electronic permittivity ε = 4.82, the hydrogen model binds an exciton by 13.606 eV × μ/ε² = 425 meV, at a radius of 0.529 Å × ε/μ = 3.5 Å. That radius is under 8 Å, the least at which the model is trusted here, so the number only says that the exciton is tightly bound.

#### As a solar absorber

A film of thickness d with a mirror behind it absorbs the share 1 − exp(−2αd) of each energy in the standard spectrum AM1.5G (ASTM G173, 1000 W/m²), which gives its short-circuit current J. Its dark current is taken as the emission of a perfect absorber with its gap of 2.6388 eV, without spin–orbit coupling, at 300 K: J₀ = 2πq (kT)³ (x² + 2x + 2) exp(−x)/(h³c²) = 1.36e-38 mA/cm², with q the electron's charge and x the gap over kT. So a weak edge lowers the current, and isn't allowed to raise the open-circuit voltage, V = kT ln(J/J₀ + 1)/q. The efficiency is the greatest power on the diode's curve, J × V × the fill factor, over the sunlight's. All the sunlight above the gap would give 4.6 mA/cm² and 9.9%, which is Shockley and Queisser's limit. Defects, reflection and transport are left out.

| Thickness (nm) | J (mA/cm²) | Share of the light above the gap (%) | V (V) | Fill factor | Efficiency (%) |
| --- | --- | --- | --- | --- | --- |
| 50 | 1.26 | 27 | 2.260 | 0.938 | 2.7 |
| 100 | 1.75 | 38 | 2.269 | 0.938 | 3.7 |
| 200 | 2.24 | 48 | 2.275 | 0.938 | 4.8 |
| 500 | 2.86 | 62 | 2.281 | 0.938 | 6.1 |
| 1000 | 3.22 | 70 | 2.284 | 0.939 | 6.9 |
| 2000 | 3.45 | 75 | 2.286 | 0.939 | 7.4 |
| 5000 | 3.61 | 78 | 2.287 | 0.939 | 7.8 |

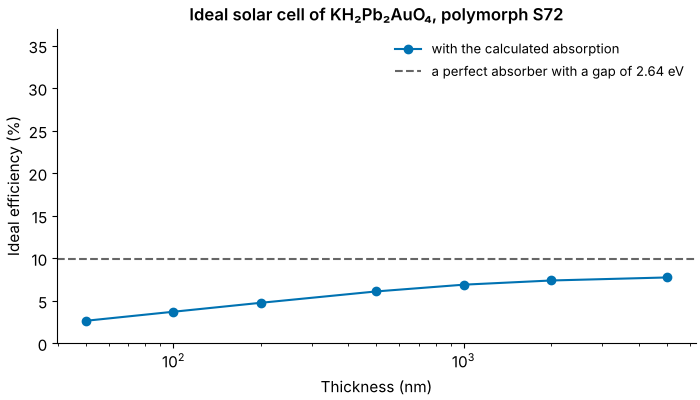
An ideal solar cell's efficiency against the film's thickness, with two passes of the light and a perfect absorber's dark current.

#### Error bars

Each value was found again from the coarser mesh's spectrum, and with the gap raised by its own error bar. Its error bar is the root of the sum of the two changes' squares. That covers the sampling of the Brillouin zone alone. The last column has each value with r²SCAN+rVV10's own gap, and so shows how much it hangs on the functional. Neither covers excitons, local fields or the lattice's motion.

|  | Finer mesh | Coarser mesh | Gap raised by its error bar | ± | With no shift |
| --- | --- | --- | --- | --- | --- |
| Mean electronic permittivity after the shift | 4.822 | 4.821 | 4.800 | 0.021 | 5.172 |
| Least principal permittivity | 4.469 | 4.468 | 4.452 | 0.017 | 4.740 |
| Greatest principal permittivity | 5.225 | 5.226 | 5.199 | 0.026 | 5.660 |
| Mean index at 589 nm | 2.3471 | 2.3473 | 2.3384 | 0.0088 | 2.5199 |
| Birefringence at 589 nm without local fields | 0.2869 | 0.2883 | 0.2808 | 0.0063 | 0.4372 |
| Abbe number | 8.9 | 8.9 | 9.3 | 0.3 | – |
| Energy at which absorption first reaches 1 per µm (eV) | 2.839 | 2.903 | 2.873 | 0.072 | 2.345 |
| Absorption 0.5 eV above the least direct gap (1/µm) | 13.07 | 7.75 | 13.21 | 5.32 | 10.95 |
| Absorption 1 eV above the least direct gap (1/µm) | 31.41 | 31.25 | 31.70 | 0.33 | 27.02 |
| Ideal solar efficiency of a 500 nm film (%) | 6.11 | 5.74 | 5.69 | 0.56 | 13.81 |
| Ideal solar efficiency of a 2 µm film (%) | 7.39 | 7.04 | 6.86 | 0.64 | 16.20 |
| Solar limit of a perfect absorber with the same gap (%) | 9.94 | 9.94 | 9.31 | 0.63 | 20.14 |
| Reflectance at 589 nm (%) | 16.18 | 16.19 | 16.06 | 0.13 | 18.60 |

The error bar of HSE06's gaps is the 0.0346 eV between its two meshes, and covers the mesh alone.

#### Limits

The least gap is 0.10 eV under the least direct one, and absorption between the two, which needs a phonon, is left out.

The shift rests on HSE06. Another hybrid can give another gap, which the error bars don't cover.

The exciton's radius is too small for the hydrogen model, so its binding is only a rough size.

Local fields differ between the axes, so they can change the birefringence by far more than its error bar here. A self-consistent response to a field includes them, and this spectrum doesn't.

Gaussians at a few k-points give the absorption just above the edge as separate bumps, and what they spill under the least direct gap is cut from ε₂ but kept in ε₁. So the onset and any thin film's efficiency are rough.

```

mean electronic permittivity after the shift: 4.82 + 0.16 = 4.98, not 4.82 (3% more)
mean index at 589 nm: 2.380, not 2.347 (1% more)
local fields are still left out, and the other values, tables and pictures keep the first bands
wall time: 275 s on 16 CPU cores (Intel(R) Xeon(R) Processor @ 2.80GHz)
```

Further known sources of error: the limited number of empty bands.

## Carrier masses of KH2Pb2AuO4 (S72)

The bands are VASP's, in r²SCAN, with a Hubbard U where the polymorph has one.

The values are those of state S72, which stands for the polymorph.

### The bands

The cell, in Å, is the one relaxed in r²SCAN+rVV10, with 20 atoms. Tensors below are in its Cartesian frame, directions in square brackets are the nearest short multiples of its vectors, within 8°, and k-points are fractions of its reciprocal vectors.

```
    4.7847     0.0115     0.0032
   -0.0566     5.6219    -0.0586
   -0.7421    -0.2648    12.0580
```

The density was found in r²SCAN without spin–orbit coupling, in VASP, with plane waves to 500 eV on a 6×5×2 mesh. rVV10, which serves the forces, is left out.

VASP printed these iterations, with the energy, its change and the residuals:

```
       N       E                     dE             d eps       ncg     rms          rms(c)
DAV:   1    -0.424786632183E+03   -0.42479E+03   -0.31935E+00 10408   0.204E+01    0.669E+00
DAV:   2    -0.424685997564E+03    0.10063E+00   -0.39919E-01 11376   0.763E+00    0.339E+00
DAV:   3    -0.424678640222E+03    0.73573E-02   -0.14689E-01 12408   0.324E+00    0.915E-01
DAV:   4    -0.424675496673E+03    0.31435E-02   -0.26796E-02 11896   0.138E+00    0.470E-01
DAV:   5    -0.424675127995E+03    0.36868E-03   -0.50825E-03 11848   0.461E-01    0.176E-01
DAV:   6    -0.424675080463E+03    0.47533E-04   -0.71092E-04 11392   0.224E-01    0.524E-02
DAV:   7    -0.424675097688E+03   -0.17225E-04   -0.97275E-05  6480   0.103E-01    0.220E-02
DAV:   8    -0.424675102140E+03   -0.44524E-05   -0.43886E-05  5232   0.984E-02    0.292E-02
DAV:   9    -0.424675101117E+03    0.10233E-05   -0.31281E-05  4720   0.575E-02
   1 F= -.42467510E+03 E0= -.42467510E+03  d E =-.206658E-63
```

Transport needs the bands' slopes within a few kT of each edge, which a uniform mesh smooths over where a valley is narrow. So the levels were found on an 8×8×4 mesh, and its spacing was then halved, up to three times, wherever a band bends sharply near an edge. That gave 338 distinct k-points, 132 of them on the uniform mesh. 7 valence and 5 conduction bands come within 1.2 eV of the edges, and BoltzTraP2 fitted each by a Fourier series that reaches 89 Å in real space. The density, the levels and the fit took 2479 s on 16 CPUs (AMD EPYC).

These are the levels in eV that VASP returned at the 160 k-points that come nearest to either edge, with the nearest first. V1 is the highest valence level and C1 the lowest conduction level.

| k | V3 | V2 | V1 | C1 | C2 | C3 |
| --- | --- | --- | --- | --- | --- | --- |
| (0.375, 0.5, −0.125) | 1.5969 | 1.7013 | 2.1375 | 4.3656 | 4.7907 | 5.1886 |
| (0, 0.25, −0.25) | 1.4343 | 1.5885 | 2.2245 | 5.2808 | 5.7346 | 6.0596 |
| (0.375, 0.438, −0.125) | 1.6618 | 1.6938 | 2.1252 | 4.3691 | 4.8384 | 5.1111 |
| (0.375, 0.5, −0.25) | 1.5991 | 1.7002 | 2.1345 | 4.3695 | 4.7877 | 5.1983 |
| (0.375, 0.5, 0) | 1.5973 | 1.7047 | 2.1384 | 4.3705 | 4.7973 | 5.1808 |
| (0.375, 0.438, 0) | 1.6659 | 1.6953 | 2.1276 | 4.3706 | 4.8459 | 5.0953 |
| (0, 0.25, 0.5) | 1.4349 | 1.5856 | 2.2196 | 5.3704 | 5.5719 | 5.9758 |
| (0, 0.25, 0) | 1.4355 | 1.5922 | 2.2194 | 5.2458 | 5.7970 | 6.0568 |
| (0.375, 0.438, −0.25) | 1.6628 | 1.6924 | 2.1219 | 4.3744 | 4.8337 | 5.1263 |
| (0, 0.25, 0.25) | 1.4360 | 1.5899 | 2.2145 | 5.3061 | 5.6632 | 5.9617 |
| (0.375, −0.438, −0.125) | 1.6537 | 1.7074 | 2.1311 | 4.3781 | 4.8203 | 5.0985 |
| (0.375, 0.438, 0.125) | 1.6724 | 1.6958 | 2.1277 | 4.3785 | 4.8514 | 5.0884 |
| (0.375, 0.5, −0.375) | 1.6020 | 1.7021 | 2.1314 | 4.3800 | 4.7892 | 5.2063 |
| (0.375, −0.438, −0.25) | 1.6607 | 1.7036 | 2.1291 | 4.3801 | 4.8173 | 5.0997 |
| (0.375, 0.5, 0.125) | 1.6000 | 1.7083 | 2.1369 | 4.3816 | 4.8035 | 5.1791 |
| (0.375, 0.438, −0.375) | 1.6680 | 1.6920 | 2.1197 | 4.3838 | 4.8335 | 5.1329 |
| (0.375, −0.438, 0) | 1.6483 | 1.7120 | 2.1306 | 4.3860 | 4.8261 | 5.1076 |
| (0.375, 0.438, 0.25) | 1.6774 | 1.6953 | 2.1254 | 4.3886 | 4.8504 | 5.0954 |
| (0.375, −0.438, −0.375) | 1.6652 | 1.7031 | 2.1258 | 4.3912 | 4.8181 | 5.1107 |
| (0.375, 0.5, 0.5) | 1.6043 | 1.7059 | 2.1299 | 4.3915 | 4.7943 | 5.2072 |
| (0.312, 0.5, −0.125) | 1.6727 | 1.7097 | 2.0406 | 4.3921 | 4.8317 | 5.2402 |
| (0.375, 0.438, 0.5) | 1.6741 | 1.6930 | 2.1197 | 4.3922 | 4.8374 | 5.1271 |
| (0.375, 0.5, 0.25) | 1.6031 | 1.7100 | 2.1336 | 4.3927 | 4.8048 | 5.1865 |
| (0.375, 0.438, 0.375) | 1.6778 | 1.6944 | 2.1222 | 4.3944 | 4.8442 | 5.1117 |
| (0.312, 0.5, 0) | 1.6734 | 1.7128 | 2.0429 | 4.3948 | 4.8390 | 5.2335 |
| (0.312, 0.438, 0) | 1.6306 | 1.7557 | 2.0393 | 4.3969 | 4.8860 | 5.2249 |
| (0.312, 0.438, −0.125) | 1.6269 | 1.7551 | 2.0356 | 4.3970 | 4.8787 | 5.2346 |
| (0.375, 0.5, 0.375) | 1.6047 | 1.7091 | 2.1308 | 4.3970 | 4.8007 | 5.1988 |
| (0.375, 0.375, 0) | 1.6519 | 1.7566 | 2.0995 | 4.3990 | 4.9560 | 5.0541 |
| (0.375, −0.438, 0.125) | 1.6477 | 1.7150 | 2.1279 | 4.3997 | 4.8315 | 5.1215 |
| (0.375, 0.375, −0.125) | 1.6511 | 1.7537 | 2.0961 | 4.4004 | 4.9487 | 5.0698 |
| (0.312, 0.5, −0.25) | 1.6712 | 1.7076 | 2.0362 | 4.4009 | 4.8287 | 5.2500 |
| (0.375, 0.375, 0.125) | 1.6547 | 1.7599 | 2.1014 | 4.4034 | 4.9556 | 5.0523 |
| (0.312, −0.438, −0.125) | 1.6128 | 1.7680 | 2.0431 | 4.4035 | 4.8605 | 5.2276 |
| (0.375, −0.438, 0.5) | 1.6643 | 1.7065 | 2.1231 | 4.4053 | 4.8223 | 5.1248 |
| (0, 0.375, 0.5) | 1.2455 | 1.7420 | 2.1865 | 5.3366 | 5.6482 | 5.9691 |
| (0, 0.375, −0.25) | 1.2482 | 1.7413 | 2.1858 | 5.2837 | 5.7200 | 6.0273 |
| (0.375, 0.375, −0.25) | 1.6530 | 1.7528 | 2.0931 | 4.4065 | 4.9406 | 5.0880 |
| (0.312, 0.438, −0.25) | 1.6279 | 1.7538 | 2.0313 | 4.4070 | 4.8748 | 5.2464 |
| (0.312, 0.438, 0.125) | 1.6369 | 1.7551 | 2.0403 | 4.4071 | 4.8918 | 5.2233 |
| (0.312, 0.5, 0.125) | 1.6729 | 1.7150 | 2.0418 | 4.4077 | 4.8461 | 5.2340 |
| (0.312, −0.438, 0) | 1.6139 | 1.7691 | 2.0437 | 4.4090 | 4.8681 | 5.2255 |
| (0.312, −0.438, −0.25) | 1.6140 | 1.7674 | 2.0392 | 4.4103 | 4.8571 | 5.2360 |
| (0.125, −0.25, 0.25) | 1.4499 | 1.5310 | 2.1810 | 5.1506 | 5.6734 | 5.9310 |
| (0, 0.375, 0.25) | 1.2457 | 1.7437 | 2.1806 | 5.3075 | 5.6658 | 5.9256 |
| (0.375, 0.375, 0.25) | 1.6579 | 1.7618 | 2.1007 | 4.4114 | 4.9467 | 5.0662 |
| (0.375, −0.438, 0.25) | 1.6521 | 1.7148 | 2.1245 | 4.4114 | 4.8324 | 5.1322 |
| (0, 0.375, 0) | 1.2486 | 1.7427 | 2.1798 | 5.2616 | 5.7308 | 5.9687 |
| (0.375, 0.375, −0.375) | 1.6563 | 1.7547 | 2.0923 | 4.4138 | 4.9350 | 5.0995 |
| (0.375, −0.438, 0.375) | 1.6589 | 1.7114 | 2.1225 | 4.4138 | 4.8283 | 5.1337 |
| (0.125, −0.25, 0) | 1.4503 | 1.5393 | 2.1778 | 5.0932 | 5.6940 | 6.0841 |
| (0.375, −0.375, −0.125) | 1.6553 | 1.7644 | 2.1064 | 4.4149 | 4.9186 | 5.0367 |
| (0.375, −0.375, −0.25) | 1.6588 | 1.7656 | 2.1056 | 4.4151 | 4.9120 | 5.0396 |
| (0.125, −0.25, 0.5) | 1.4523 | 1.5279 | 2.1764 | 5.1842 | 5.6017 | 5.8579 |
| (0.312, 0.5, −0.375) | 1.6698 | 1.7078 | 2.0323 | 4.4164 | 4.8313 | 5.2575 |
| (0.375, 0.375, 0.375) | 1.6594 | 1.7613 | 2.0977 | 4.4179 | 4.9376 | 5.0850 |
| (0.125, −0.25, −0.25) | 1.4524 | 1.5374 | 2.1732 | 5.1164 | 5.6470 | 5.9384 |
| (0.375, 0.375, 0.5) | 1.6588 | 1.7583 | 2.0943 | 4.4187 | 4.9335 | 5.0983 |
| (0.312, 0.438, −0.375) | 1.6335 | 1.7526 | 2.0290 | 4.4215 | 4.8760 | 5.2534 |
| (0.312, 0.438, 0.25) | 1.6423 | 1.7537 | 2.0379 | 4.4220 | 4.8924 | 5.2308 |
| (0.125, 0.25, −0.25) | 1.4483 | 1.5281 | 2.1683 | 5.1229 | 5.6888 | 5.9767 |
| (0.312, 0.5, 0.25) | 1.6716 | 1.7155 | 2.0378 | 4.4237 | 4.8485 | 5.2416 |
| (0.312, −0.438, 0.125) | 1.6159 | 1.7701 | 2.0409 | 4.4240 | 4.8755 | 5.2309 |
| (0.375, −0.375, 0) | 1.6556 | 1.7625 | 2.1047 | 4.4254 | 4.9248 | 5.0478 |
| (0.312, 0.375, 0) | 1.5794 | 1.8054 | 2.0269 | 4.4254 | 4.9970 | 5.2339 |
| (0.312, −0.438, −0.375) | 1.6176 | 1.7675 | 2.0344 | 4.4260 | 4.8598 | 5.2460 |
| (0.375, −0.375, −0.375) | 1.6644 | 1.7652 | 2.1029 | 4.4262 | 4.9082 | 5.0550 |
| (0.125, 0.25, 0.5) | 1.4535 | 1.5226 | 2.1656 | 5.1735 | 5.6003 | 5.8822 |
| (0.125, 0.25, 0) | 1.4517 | 1.5270 | 2.1645 | 5.0829 | 5.7111 | 6.0624 |
| (0.312, 0.375, −0.125) | 1.5773 | 1.8053 | 2.0222 | 4.4281 | 4.9902 | 5.2446 |
| (0.312, 0.5, 0.5) | 1.6693 | 1.7103 | 2.0311 | 4.4300 | 4.8379 | 5.2583 |
| (0.125, 0.25, 0.25) | 1.4568 | 1.5217 | 2.1618 | 5.1227 | 5.6457 | 5.9201 |
| (0.312, 0.375, 0.125) | 1.5862 | 1.8051 | 2.0300 | 4.4323 | 5.0000 | 5.2336 |
| (0.312, 0.438, 0.5) | 1.6403 | 1.7521 | 2.0298 | 4.4324 | 4.8814 | 5.2519 |
| (0.312, 0.438, 0.375) | 1.6438 | 1.7525 | 2.0335 | 4.4327 | 4.8879 | 5.2427 |
| (0.312, 0.5, 0.375) | 1.6700 | 1.7135 | 2.0333 | 4.4332 | 4.8450 | 5.2518 |
| (0.312, −0.375, −0.125) | 1.5722 | 1.8154 | 2.0378 | 4.4383 | 4.9587 | 5.2229 |
| (0.312, 0.375, −0.25) | 1.5812 | 1.8049 | 2.0186 | 4.4385 | 4.9847 | 5.2590 |
| (0.312, −0.438, 0.25) | 1.6184 | 1.7703 | 2.0361 | 4.4402 | 4.8780 | 5.2408 |
| (0.375, −0.375, 0.125) | 1.6601 | 1.7606 | 2.1015 | 4.4410 | 4.9277 | 5.0656 |
| (0, 0.125, −0.25) | 1.4360 | 1.7304 | 2.1508 | 5.3402 | 5.7095 | 6.0598 |
| (0.312, −0.438, 0.5) | 1.6209 | 1.7684 | 2.0315 | 4.4417 | 4.8667 | 5.2517 |
| (0, 0.125, 0) | 1.4368 | 1.7361 | 2.1501 | 5.2932 | 5.8612 | 6.1316 |
| (0.375, −0.375, 0.5) | 1.6694 | 1.7628 | 2.0997 | 4.4420 | 4.9102 | 5.0730 |
| (0.312, −0.375, −0.25) | 1.5809 | 1.8156 | 2.0352 | 4.4428 | 4.9536 | 5.2313 |
| (0.125, −0.375, 0.25) | 1.3301 | 1.6933 | 2.1485 | 5.0707 | 5.5922 | 6.0068 |
| (0.125, −0.375, 0.5) | 1.3289 | 1.6920 | 2.1472 | 5.1047 | 5.5608 | 5.9135 |
| (0.312, 0.375, 0.25) | 1.5935 | 1.8046 | 2.0298 | 4.4451 | 4.9972 | 5.2440 |
| (0.312, −0.375, 0) | 1.5710 | 1.8157 | 2.0368 | 4.4467 | 4.9671 | 5.2240 |
| (0.125, −0.375, 0) | 1.3296 | 1.6955 | 2.1443 | 5.0323 | 5.5801 | 6.0198 |
| (0.312, −0.438, 0.375) | 1.6209 | 1.7696 | 2.0321 | 4.4477 | 4.8743 | 5.2495 |
| (0.125, −0.375, −0.25) | 1.3282 | 1.6944 | 2.1431 | 5.0611 | 5.5542 | 5.9362 |
| (0.125, 0.375, 0.5) | 1.3331 | 1.6884 | 2.1412 | 5.0952 | 5.5647 | 5.9397 |
| (0.312, 0.375, −0.375) | 1.5888 | 1.8045 | 2.0182 | 4.4510 | 4.9831 | 5.2686 |
| (0, 0.125, 0.5) | 1.4434 | 1.7240 | 2.1397 | 5.4127 | 5.5712 | 6.0440 |
| (0.375, −0.375, 0.25) | 1.6666 | 1.7594 | 2.0987 | 4.4526 | 4.9248 | 5.0802 |
| (0.125, 0.375, −0.25) | 1.3336 | 1.6875 | 2.1392 | 5.0514 | 5.5938 | 6.0320 |
| (0, 0.125, 0.25) | 1.4448 | 1.7297 | 2.1390 | 5.3307 | 5.7311 | 6.0631 |
| (0.375, −0.375, 0.375) | 1.6706 | 1.7602 | 2.0980 | 4.4531 | 4.9172 | 5.0833 |
| (0.125, 0.375, 0.25) | 1.3361 | 1.6892 | 2.1377 | 5.0685 | 5.5633 | 5.9190 |
| (0.125, 0.375, 0) | 1.3369 | 1.6880 | 2.1358 | 5.0282 | 5.5902 | 5.9933 |
| (0.312, 0.375, 0.375) | 1.5972 | 1.8043 | 2.0262 | 4.4562 | 4.9912 | 5.2583 |
| (0.312, −0.375, −0.375) | 1.5917 | 1.8163 | 2.0306 | 4.4579 | 4.9547 | 5.2446 |
| (0.312, 0.375, 0.5) | 1.5953 | 1.8043 | 2.0214 | 4.4585 | 4.9857 | 5.2683 |
| (0.438, 0.5, −0.25) | 1.6195 | 1.7099 | 2.0768 | 4.4611 | 4.8860 | 4.9919 |
| (0.438, 0.5, −0.125) | 1.6198 | 1.7128 | 2.0784 | 4.4615 | 4.8971 | 4.9778 |
| (0.438, 0.438, −0.125) | 1.6239 | 1.7223 | 2.0714 | 4.4624 | 4.9036 | 4.9861 |
| (0.438, 0.438, −0.25) | 1.6231 | 1.7205 | 2.0692 | 4.4633 | 4.8975 | 5.0005 |
| (0.312, −0.375, 0.125) | 1.5778 | 1.8164 | 2.0328 | 4.4636 | 4.9739 | 5.2340 |
| (0.438, 0.438, 0) | 1.6268 | 1.7248 | 2.0727 | 4.4644 | 4.8960 | 4.9866 |
| (0.438, 0.5, −0.375) | 1.6200 | 1.7091 | 2.0747 | 4.4664 | 4.8730 | 5.0113 |
| (0.438, 0.438, −0.375) | 1.6248 | 1.7206 | 2.0675 | 4.4667 | 4.8831 | 5.0198 |
| (0.438, 0.5, 0) | 1.6211 | 1.7159 | 2.0785 | 4.4672 | 4.9003 | 4.9763 |
| (0, 0.438, 0.5) | 1.2426 | 1.8249 | 2.1240 | 5.3667 | 5.6602 | 5.9531 |
| (0, 0.438, −0.375) | 1.2438 | 1.8246 | 2.1237 | 5.3468 | 5.6853 | 5.9765 |
| (0.438, −0.438, −0.25) | 1.6252 | 1.7296 | 2.0731 | 4.4682 | 4.8740 | 4.9759 |
| (0.438, 0.438, 0.125) | 1.6300 | 1.7267 | 2.0724 | 4.4687 | 4.8813 | 4.9990 |
| (0.438, −0.438, −0.125) | 1.6240 | 1.7327 | 2.0738 | 4.4697 | 4.8873 | 4.9658 |
| (0, 0.438, 0.375) | 1.2429 | 1.8254 | 2.1218 | 5.3609 | 5.6580 | 5.9296 |
| (0.375, 0.312, 0) | 1.6094 | 1.8119 | 2.0593 | 4.4705 | 5.0520 | 5.1442 |
| (0, 0.438, −0.25) | 1.2456 | 1.8246 | 2.1207 | 5.3181 | 5.7123 | 5.9828 |
| (0.375, 0.312, 0.125) | 1.6112 | 1.8157 | 2.0627 | 4.4712 | 5.0371 | 5.1571 |
| (0.438, 0.438, 0.5) | 1.6281 | 1.7224 | 2.0673 | 4.4712 | 4.8698 | 5.0310 |
| (0.438, 0.438, 0.25) | 1.6317 | 1.7267 | 2.0706 | 4.4730 | 4.8686 | 5.0156 |
| (0, 0.438, 0.25) | 1.2444 | 1.8257 | 2.1181 | 5.3340 | 5.6793 | 5.9164 |
| (0.438, 0.438, 0.375) | 1.6310 | 1.7249 | 2.0685 | 4.4741 | 4.8641 | 5.0287 |
| (0.375, 0.312, −0.125) | 1.6100 | 1.8095 | 2.0553 | 4.4745 | 5.0629 | 5.1417 |
| (0, 0.438, −0.125) | 1.2471 | 1.8250 | 2.1170 | 5.2971 | 5.7264 | 5.9644 |
| (0.438, 0.5, 0.5) | 1.6212 | 1.7107 | 2.0731 | 4.4750 | 4.8652 | 5.0247 |
| (0.438, −0.438, −0.375) | 1.6260 | 1.7276 | 2.0711 | 4.4751 | 4.8624 | 4.9947 |
| (0.312, −0.375, 0.5) | 1.5984 | 1.8169 | 2.0265 | 4.4753 | 4.9611 | 5.2548 |
| (0.438, 0.5, 0.125) | 1.6225 | 1.7175 | 2.0770 | 4.4756 | 4.8924 | 4.9889 |
| (0.375, 0.312, 0.25) | 1.6141 | 1.8187 | 2.0636 | 4.4765 | 5.0272 | 5.1724 |
| (0, 0.438, 0.125) | 1.2463 | 1.8258 | 2.1152 | 5.3063 | 5.7059 | 5.9192 |
| (0, 0.438, 0) | 1.2474 | 1.8254 | 2.1148 | 5.2925 | 5.7237 | 5.9378 |
| (0.062, −0.438, 0.375) | 1.2517 | 1.8145 | 2.1147 | 5.2879 | 5.6644 | 5.9648 |
| (0.438, −0.438, 0) | 1.6230 | 1.7351 | 2.0727 | 4.4787 | 4.8954 | 4.9693 |
| (0.062, 0.438, 0.5) | 1.2516 | 1.8133 | 2.1128 | 5.2988 | 5.6463 | 5.9418 |
| (0.312, −0.375, 0.25) | 1.5885 | 1.8170 | 2.0280 | 4.4793 | 4.9749 | 5.2472 |
| (0.062, −0.438, −0.375) | 1.2503 | 1.8148 | 2.1119 | 5.2924 | 5.6464 | 5.9146 |
| (0.375, 0.312, −0.25) | 1.6124 | 1.8100 | 2.0532 | 4.4804 | 5.0593 | 5.1560 |
| (0.438, 0.5, 0.375) | 1.6225 | 1.7138 | 2.0732 | 4.4817 | 4.8670 | 5.0237 |
| (0.438, 0.5, 0.25) | 1.6230 | 1.7166 | 2.0748 | 4.4819 | 4.8781 | 5.0087 |
| (0.062, −0.438, 0.125) | 1.2543 | 1.8150 | 2.1091 | 5.2351 | 5.6965 | 5.9742 |
| (0.375, 0.312, 0.375) | 1.6163 | 1.8194 | 2.0615 | 4.4828 | 5.0257 | 5.1844 |
| (0.062, 0.438, −0.25) | 1.2540 | 1.8131 | 2.1088 | 5.2502 | 5.6890 | 5.9831 |
| (0.062, 0.438, 0.25) | 1.2546 | 1.8142 | 2.1079 | 5.2692 | 5.6578 | 5.9081 |
| (0.312, −0.375, 0.375) | 1.5970 | 1.8173 | 2.0254 | 4.4843 | 4.9694 | 5.2559 |
| (0.438, 0.375, 0) | 1.6308 | 1.7611 | 2.0572 | 4.4848 | 4.8717 | 5.0799 |
| (0.375, 0.312, −0.375) | 1.6151 | 1.8132 | 2.0540 | 4.4851 | 5.0462 | 5.1759 |
| (0.438, 0.375, 0.125) | 1.6341 | 1.7637 | 2.0584 | 4.4851 | 4.8569 | 5.0903 |
| (0.062, −0.438, −0.125) | 1.2530 | 1.8153 | 2.1063 | 5.2378 | 5.6799 | 5.9249 |
| (0.375, 0.312, 0.5) | 1.6167 | 1.8171 | 2.0574 | 4.4862 | 5.0331 | 5.1869 |
| (0.438, 0.375, −0.125) | 1.6292 | 1.7583 | 2.0548 | 4.4862 | 4.8868 | 5.0740 |
| (0.438, 0.375, 0.25) | 1.6372 | 1.7648 | 2.0577 | 4.4872 | 4.8497 | 5.1003 |
| (0.438, −0.438, 0.5) | 1.6260 | 1.7276 | 2.0691 | 4.4872 | 4.8584 | 5.0116 |
| (0.438, 0.375, −0.25) | 1.6302 | 1.7571 | 2.0528 | 4.4879 | 4.8920 | 5.0781 |
| (0.062, 0.438, 0) | 1.2570 | 1.8138 | 2.1038 | 5.2259 | 5.6945 | 5.9385 |
| (0.438, 0.375, −0.375) | 1.6333 | 1.7581 | 2.0522 | 4.4890 | 4.8829 | 5.0912 |
| (0.438, 0.375, 0.375) | 1.6383 | 1.7637 | 2.0556 | 4.4891 | 4.8535 | 5.1059 |

BoltzTraP2 returned 2.2273 eV for the valence band's top and 4.3645 eV for the conduction band's bottom. Their difference is a gap of 2.137 eV, against 2.129 eV in the run that relaxed the cell, which had rVV10 and other settings. A semilocal gap is too narrow, and a hybrid functional widens it by mixing in exact exchange. In separate runs in our DFT code, the dielectric-dependent hybrid of r²SCAN made this state's gap 1.177 eV wider than r²SCAN did, so for transport the two sides were moved that much further apart. That matters only for carriers that heat excites across it, and leaves the masses as they are.

A series can swing between its points, so 40 further k-points beside the edges were calculated and kept out of the fit:

| k | V1 calculated | V1 fitted | C1 calculated | C1 fitted |
| --- | --- | --- | --- | --- |
| (0.004, 0.241, −0.011) | 2.2173 | 2.2179 | 5.2474 | 5.2470 |
| (−0.02, 0.244, 0.028) | 2.2168 | 2.2172 | 5.2459 | 5.2458 |
| (−0.012, 0.274, −0.071) | 2.2246 | 2.2238 | 5.2406 | 5.2384 |
| (−0.051, 0.294, 0.057) | 2.2150 | 2.2143 | 5.2137 | 5.2129 |
| (0.004, 0.241, 0.239) | 2.2116 | 2.2122 | 5.3046 | 5.3044 |
| (−0.02, 0.244, 0.278) | 2.2124 | 2.2127 | 5.3145 | 5.3137 |
| (−0.012, 0.274, 0.179) | 2.2188 | 2.2179 | 5.2733 | 5.2744 |
| (−0.051, 0.294, 0.307) | 2.2139 | 2.2135 | 5.2762 | 5.2758 |
| (0.004, 0.241, 0.489) | 2.2162 | 2.2168 | 5.3809 | 5.3766 |
| (−0.02, 0.244, −0.472) | 2.2182 | 2.2186 | 5.3682 | 5.3679 |
| (−0.012, 0.274, 0.429) | 2.2221 | 2.2213 | 5.3518 | 5.3510 |
| (−0.051, 0.294, −0.443) | 2.2200 | 2.2208 | 5.3004 | 5.3009 |
| (0.004, 0.241, −0.261) | 2.2219 | 2.2224 | 5.2877 | 5.2892 |
| (−0.02, 0.244, −0.222) | 2.2226 | 2.2230 | 5.2740 | 5.2737 |
| (−0.012, 0.274, −0.321) | 2.2279 | 2.2272 | 5.2949 | 5.2989 |
| (−0.051, 0.294, −0.193) | 2.2211 | 2.2217 | 5.2307 | 5.2262 |
| (0.004, 0.366, 0.489) | 2.1933 | 2.1931 | 5.3345 | 5.3346 |
| (−0.02, 0.369, −0.472) | 2.1917 | 2.1919 | 5.3267 | 5.3271 |
| (−0.012, 0.399, 0.429) | 2.1632 | 2.1637 | 5.3465 | 5.3459 |
| (−0.051, 0.419, −0.443) | 2.1383 | 2.1389 | 5.3113 | 5.3110 |
| (0.379, 0.366, −0.011) | 2.0953 | 2.0971 | 4.4083 | 4.4068 |
| (0.355, 0.369, 0.028) | 2.0827 | 2.0752 | 4.4003 | 4.4054 |
| (0.363, 0.399, −0.071) | 2.1033 | 2.0983 | 4.3787 | 4.3828 |
| (0.324, 0.419, 0.057) | 2.0599 | 2.0560 | 4.3907 | 4.3930 |
| (0.379, 0.491, −0.011) | 2.1389 | 2.1404 | 4.3712 | 4.3694 |
| (0.355, 0.494, 0.028) | 2.1236 | 2.1183 | 4.3657 | 4.3719 |
| (0.363, −0.476, −0.071) | 2.1307 | 2.1266 | 4.3650 | 4.3696 |
| (0.324, −0.456, 0.057) | 2.0682 | 2.0642 | 4.3952 | 4.3976 |
| (0.379, 0.491, 0.239) | 2.1348 | 2.1364 | 4.3924 | 4.3906 |
| (0.355, 0.494, 0.278) | 2.1180 | 2.1116 | 4.3900 | 4.3958 |
| (0.363, −0.476, 0.179) | 2.1272 | 2.1226 | 4.3878 | 4.3922 |
| (0.324, −0.456, 0.307) | 2.0600 | 2.0550 | 4.4238 | 4.4262 |
| (0.379, 0.491, 0.489) | 2.1305 | 2.1323 | 4.3931 | 4.3914 |
| (0.355, 0.494, −0.472) | 2.1140 | 2.1079 | 4.3871 | 4.3925 |
| (0.363, −0.476, 0.429) | 2.1216 | 2.1166 | 4.3973 | 4.4013 |
| (0.324, −0.456, −0.443) | 2.0582 | 2.0534 | 4.4144 | 4.4167 |
| (0.379, 0.491, −0.261) | 2.1346 | 2.1361 | 4.3719 | 4.3701 |
| (0.355, 0.494, −0.222) | 2.1196 | 2.1142 | 4.3633 | 4.3694 |
| (0.363, −0.476, −0.321) | 2.1251 | 2.1207 | 4.3738 | 4.3781 |
| (0.324, −0.456, −0.193) | 2.0663 | 2.0625 | 4.3864 | 4.3889 |

Over all the bands, weighted by how near each level is to its edge, the root mean square miss is 3.3 meV. The series overshoots the calculated edges by 3 meV at most.

### Valleys and band edges

A valley is a minimum of a band's distance from the gap. Minima with a barrier of under 15 meV between them count as one valley, which is placed at a point of symmetry if it holds one, and its depth is that of its lowest point. These lie within 0.3 eV of their edge. Copies are those that symmetry makes, less any that are joined in that way, and more copies or bands hold more carriers at the same energy.

| Carriers | k | Depth (eV) | Copies | Bands |
| --- | --- | --- | --- | --- |
| holes | (0.012, −0.278, 0.306) | 0.000 | 2 | 1 |
| holes | (−0.393, 0.5, 0.028) | 0.082 | 2 | 1 |
| holes | (0.5, 0, 0.5) | 0.293 | 1 | 1 |
| electrons | (0.369, 0.472, −0.111) | 0.000 | 2 | 1 |

The highest valence band is 0.35 eV wide among the calculated points, and the lowest conduction band 1.07 eV.

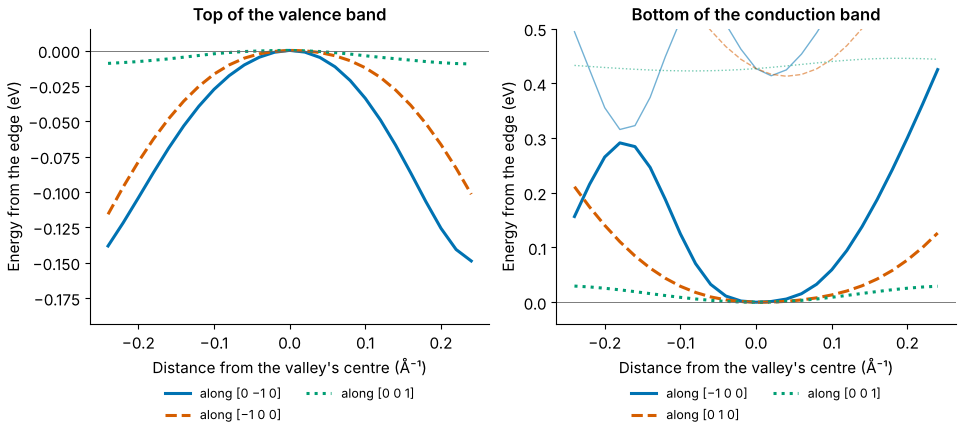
The interpolated bands of KH2Pb2AuO4 (S72) near each edge, in r²SCAN, along the three principal axes of that side's conductivity. Thick lines are the band at the edge, and thin ones any of the next three that come into view. The two panels have their own scales.

The band at the holes' edge, in eV from that edge, through k = (0.012, −0.278, 0.306):

| Distance (Å⁻¹) | Along [0 −1 0] | Along [−1 0 0] | Along [0 0 1] |
| --- | --- | --- | --- |
| −0.24 | −0.1382 | −0.1158 | −0.0091 |
| −0.22 | −0.1218 | −0.0965 | −0.0085 |
| −0.20 | −0.1042 | −0.0787 | −0.0078 |
| −0.18 | −0.0863 | −0.0626 | −0.0069 |
| −0.16 | −0.0691 | −0.0483 | −0.0059 |
| −0.14 | −0.0533 | −0.0358 | −0.0047 |
| −0.12 | −0.0394 | −0.0253 | −0.0035 |
| −0.10 | −0.0275 | −0.0167 | −0.0023 |
| −0.08 | −0.0178 | −0.0102 | −0.0014 |
| −0.06 | −0.0102 | −0.0054 | −0.0007 |
| −0.04 | −0.0047 | −0.0023 | −0.0003 |
| −0.02 | −0.0012 | −0.0006 | 0.0000 |
| 0.00 | 0.0001 | 0.0001 | 0.0001 |
| 0.02 | −0.0011 | −0.0002 | −0.0002 |
| 0.04 | −0.0049 | −0.0014 | −0.0007 |
| 0.06 | −0.0115 | −0.0037 | −0.0015 |
| 0.08 | −0.0212 | −0.0072 | −0.0025 |
| 0.10 | −0.0338 | −0.0122 | −0.0037 |
| 0.12 | −0.0491 | −0.0190 | −0.0048 |
| 0.14 | −0.0669 | −0.0279 | −0.0058 |
| 0.16 | −0.0865 | −0.0387 | −0.0068 |
| 0.18 | −0.1068 | −0.0516 | −0.0078 |
| 0.20 | −0.1257 | −0.0665 | −0.0086 |
| 0.22 | −0.1407 | −0.0832 | −0.0092 |
| 0.24 | −0.1488 | −0.1016 | −0.0095 |

Its rise is its mean move away from the gap at ±0.04 Å⁻¹, and a parabola has m/mₑ = 3.81 eV Å² × k² over that rise. These masses are the fitted series' at this one point, and the next section's average over all the warm carriers. A rise that is smaller than the fit's miss of 3.3 meV gives only a rough one.

| Along | Rise (meV) | Mass (mₑ) |
| --- | --- | --- |
| [0 −1 0] | 4.90 | 1.2 |
| [−1 0 0] | 1.95 | 3.1 |
| [0 0 1] | 0.60 | 10 |

The band at the electrons' edge, in eV from that edge, through k = (0.369, 0.472, −0.111):

| Distance (Å⁻¹) | Along [−1 0 0] | Along [0 1 0] | Along [0 0 1] |
| --- | --- | --- | --- |
| −0.24 | 0.1566 | 0.2111 | 0.0295 |
| −0.22 | 0.2156 | 0.1740 | 0.0279 |
| −0.20 | 0.2654 | 0.1405 | 0.0255 |
| −0.18 | 0.2912 | 0.1106 | 0.0226 |
| −0.16 | 0.2844 | 0.0845 | 0.0193 |
| −0.14 | 0.2464 | 0.0623 | 0.0157 |
| −0.12 | 0.1881 | 0.0439 | 0.0122 |
| −0.10 | 0.1249 | 0.0291 | 0.0089 |
| −0.08 | 0.0706 | 0.0179 | 0.0059 |
| −0.06 | 0.0326 | 0.0097 | 0.0034 |
| −0.04 | 0.0113 | 0.0043 | 0.0015 |
| −0.02 | 0.0022 | 0.0012 | 0.0004 |
| 0.00 | 0.0000 | 0.0000 | 0.0000 |
| 0.02 | 0.0013 | 0.0002 | 0.0004 |
| 0.04 | 0.0058 | 0.0016 | 0.0015 |
| 0.06 | 0.0155 | 0.0042 | 0.0034 |
| 0.08 | 0.0328 | 0.0080 | 0.0059 |
| 0.10 | 0.0592 | 0.0133 | 0.0090 |
| 0.12 | 0.0946 | 0.0205 | 0.0124 |
| 0.14 | 0.1380 | 0.0300 | 0.0160 |
| 0.16 | 0.1876 | 0.0424 | 0.0195 |
| 0.18 | 0.2422 | 0.0580 | 0.0228 |
| 0.20 | 0.3005 | 0.0772 | 0.0256 |
| 0.22 | 0.3617 | 0.1000 | 0.0278 |
| 0.24 | 0.4252 | 0.1264 | 0.0292 |

Its rises and masses are found in the same way. A rise that is smaller than the fit's miss gives only a rough mass.

| Along | Rise (meV) | Mass (mₑ) |
| --- | --- | --- |
| [−1 0 0] | 8.55 | 0.71 |
| [0 1 0] | 2.95 | 2.1 |
| [0 0 1] | 1.50 | 4.1 |

### Effective masses

The mass that counts for conduction averages over every valley and band that the carriers occupy. With one time τ between collisions, σ = ne²τ/m, so the calculated σ/τ and n give the tensor 1/m without any knowledge of τ.

For holes at 300 K, BoltzTraP2 returned these densities and conductivities, with σ/τ in 10¹⁶ S/(m s):

| Fermi level into the band (eV) | Holes per cm³ | xx | xy | xz | yy | yz | zz |
| --- | --- | --- | --- | --- | --- | --- | --- |
| −0.260 | 1.16×10¹⁶ | 0.0174 | −0.0003 | 0.0000 | 0.0254 | −0.0001 | 0.0003 |
| −0.240 | 2.51×10¹⁶ | 0.0378 | −0.0007 | 0.0001 | 0.0551 | −0.0003 | 0.0007 |
| −0.220 | 5.45×10¹⁶ | 0.0819 | −0.0015 | 0.0001 | 0.1194 | −0.0006 | 0.0014 |
| −0.200 | 1.18×10¹⁷ | 0.1776 | −0.0032 | 0.0003 | 0.2588 | −0.0012 | 0.0031 |
| −0.180 | 2.56×10¹⁷ | 0.3849 | −0.0070 | 0.0006 | 0.5608 | −0.0026 | 0.0067 |
| −0.160 | 5.54×10¹⁷ | 0.8339 | −0.0151 | 0.0013 | 1.2150 | −0.0057 | 0.0144 |
| −0.140 | 1.20×10¹⁸ | 1.8060 | −0.0326 | 0.0028 | 2.6307 | −0.0124 | 0.0312 |
| −0.120 | 2.60×10¹⁸ | 3.9076 | −0.0706 | 0.0061 | 5.6891 | −0.0270 | 0.0673 |
| −0.100 | 5.60×10¹⁸ | 8.4364 | −0.1523 | 0.0132 | 12.2698 | −0.0585 | 0.1446 |
| −0.080 | 1.20×10¹⁹ | 18.1314 | −0.3267 | 0.0283 | 26.3108 | −0.1270 | 0.3071 |
| −0.060 | 2.55×10¹⁹ | 38.6003 | −0.6930 | 0.0598 | 55.7473 | −0.2760 | 0.6383 |
| −0.040 | 5.28×10¹⁹ | 80.6417 | −1.4364 | 0.1234 | 115.3230 | −0.5985 | 1.2705 |

Between those rows, the 1.0×10¹⁷ holes per cm³ of a net doping of 10¹⁷ have this σ/τ, in the same unit:

```
    0.1504    -0.0027     0.0002
   -0.0027     0.2191    -0.0010
    0.0002    -0.0010     0.0026
```

Dividing by ne²/mₑ = 0.2818, also in that unit, gives 1/m in 1/mₑ:

```
    0.534    -0.010     0.001
   -0.010     0.778    -0.004
    0.001    -0.004     0.009
```

Its principal masses are 1.3 along [0 1 0], 1.9 along [1 0 0] and over 30 along [0 0 1]. The conductivity mass of grains side by side is their harmonic mean, 2.27 mₑ. The Fermi level lies 0.204 eV from the edge, inside the gap, where one parabolic band of free electrons would hold 9.28×10¹⁵ per cm³. The density-of-states mass is therefore (1.00×10¹⁷/9.28×10¹⁵)^(2/3) = 4.88 mₑ.

With four different tenths of the k-points left out of the fit, though never the two at the edges, the conductivity mass is 2.232, 2.200, 2.261 and 2.224. Its largest change, 0.072 mₑ, is taken as the error from the sampling.

For electrons at 300 K, BoltzTraP2 returned these densities and conductivities, with σ/τ in 10¹⁶ S/(m s):

| Fermi level into the band (eV) | Electrons per cm³ | xx | xy | xz | yy | yz | zz |
| --- | --- | --- | --- | --- | --- | --- | --- |
| −0.240 | 1.07×10¹⁶ | 0.0664 | 0.0008 | 0.0005 | 0.0194 | 0.0004 | 0.0028 |
| −0.220 | 2.31×10¹⁶ | 0.1439 | 0.0017 | 0.0010 | 0.0420 | 0.0009 | 0.0060 |
| −0.200 | 5.01×10¹⁶ | 0.3119 | 0.0038 | 0.0023 | 0.0911 | 0.0019 | 0.0131 |
| −0.180 | 1.09×10¹⁷ | 0.6760 | 0.0082 | 0.0049 | 0.1974 | 0.0042 | 0.0283 |
| −0.160 | 2.35×10¹⁷ | 1.4647 | 0.0177 | 0.0106 | 0.4277 | 0.0091 | 0.0613 |
| −0.140 | 5.10×10¹⁷ | 3.1722 | 0.0384 | 0.0230 | 0.9264 | 0.0198 | 0.1326 |
| −0.120 | 1.10×10¹⁸ | 6.8639 | 0.0830 | 0.0496 | 2.0043 | 0.0427 | 0.2865 |
| −0.100 | 2.38×10¹⁸ | 14.8213 | 0.1792 | 0.1068 | 4.3274 | 0.0916 | 0.6165 |
| −0.080 | 5.11×10¹⁸ | 31.8634 | 0.3854 | 0.2276 | 9.3011 | 0.1943 | 1.3152 |
| −0.060 | 1.09×10¹⁹ | 67.8742 | 0.8212 | 0.4766 | 19.8038 | 0.4027 | 2.7570 |
| −0.040 | 2.26×10¹⁹ | 141.9340 | 1.7181 | 0.9625 | 41.3759 | 0.7955 | 5.5797 |
| −0.020 | 4.52×10¹⁹ | 286.7040 | 3.4703 | 1.8190 | 83.4564 | 1.4355 | 10.5845 |
| 0.000 | 8.47×10¹⁹ | 546.7440 | 6.5976 | 3.0933 | 158.8570 | 2.2218 | 18.0928 |

Between those rows, the 1.0×10¹⁷ electrons per cm³ of a net doping of 10¹⁷ have this σ/τ, in the same unit:

```
    0.6221     0.0075     0.0045
    0.0075     0.1817     0.0039
    0.0045     0.0039     0.0260
```

Dividing by ne²/mₑ = 0.2818, also in that unit, gives 1/m in 1/mₑ:

```
    2.208     0.027     0.016
    0.027     0.645     0.014
    0.016     0.014     0.092
```

Its principal masses are 0.45 along [1 0 0], 1.6 along [0 1 0] and 11 along [0 0 1]. The conductivity mass of grains side by side is their harmonic mean, 1.02 mₑ. The Fermi level lies 0.182 eV from the edge, inside the gap, where one parabolic band of free electrons would hold 2.19×10¹⁶ per cm³. The density-of-states mass is therefore (1.00×10¹⁷/2.19×10¹⁶)^(2/3) = 2.76 mₑ.

With four different tenths of the k-points left out of the fit, though never the two at the edges, the conductivity mass is 1.007, 1.016, 1.016 and 1.012. Its largest change, 0.012 mₑ, is taken as the error from the sampling. BoltzTraP2's four fits and sums, for both carriers, took 19 s on 4 CPUs (AMD EPYC).

Hotter carriers reach further from the edge, where a band is no longer a parabola and other valleys begin:

| Carriers | T (K) | Lightest | Middle | Heaviest | Conductivity mass | Density-of-states mass |
| --- | --- | --- | --- | --- | --- | --- |
| holes | 300 | 1.29 | 1.88 | over 30 | 2.27 | 4.88 |
| holes | 600 | 1.49 | 1.63 | over 30 | 2.33 | 4.28 |
| holes | 900 | 1.55 | 2.16 | over 30 | 2.70 | 4.05 |
| electrons | 300 | 0.453 | 1.55 | 10.9 | 1.02 | 2.76 |
| electrons | 600 | 0.424 | 1.38 | 19.4 | 0.958 | 2.35 |
| electrons | 900 | 0.439 | 1.31 | 27.5 | 0.975 | 2.10 |

### The undoped crystal

A band holds carriers as N = 2(m kT/2πħ²)^(3/2) levels at its edge would, with m the density-of-states mass above. Heat then excites nᵢ = √(N_c N_v) exp(−E_g/2kT) of each kind. The gap is 2.137 + 1.177 = 3.314 eV, with the correction from the dielectric-dependent hybrid of r²SCAN, and is kept at its value for atoms at rest. Hybrids differ in how much exact exchange they mix in, and so in the gap. In the calculation of this polymorph's optics, HSE06 widens it by 2.639 − 2.126 = 0.513 eV. That would multiply nᵢ at 300 K by exp((1.177 − 0.513) eV/2kT), which is about 3.8×10⁵, and shows how uncertain nᵢ is.

| T (K) | N_c (per cm³) | N_v (per cm³) | E_g/2kT | nᵢ (per cm³) | Fermi level above the valence top (eV) |
| --- | --- | --- | --- | --- | --- |
| 300 | 1.15×10²⁰ | 2.70×10²⁰ | 64.10 | 2.56×10⁻⁸ | 1.668 |
| 600 | 2.56×10²⁰ | 6.29×10²⁰ | 32.05 | 4.84×10⁶ | 1.680 |
| 900 | 3.98×10²⁰ | 1.06×10²¹ | 21.37 | 3.42×10¹¹ | 1.695 |

### The Hall effect

With one kind of carrier alone, a Hall measurement gives n/r in place of the carriers' density n. With one time between collisions, the factor r is 1 for a single parabolic band, and departs from it where bands are warped or where light and heavy carriers conduct together. The sums were taken on a mesh of 105×99×45. For each carrier, S is the sum of v²(−∂f/∂E) along an axis, in 1/mₑ, and A is that of the slopes times the band's curvature in the plane of two axes, in 1/mₑ². For a field along axis 3, r₃ = A₁₂/(S₁S₂), and likewise for the others. None is given where the carriers would have to move along an axis with a mass over 3, since they would hop. A time that changes with energy would raise r. The fit and these sums took 10 s on 16 CPUs (Intel Xeon @ 2.80GHz).

For holes, axes 1, 2 and 3 lie along [0 −1 0], [−1 0 0] and [0 0 1].

| T (K) | Per cm³ | S₁ | S₂ | S₃ | A₂₃ | A₁₃ | A₁₂ | r₃ |
| --- | --- | --- | --- | --- | --- | --- | --- | --- |
| 300 | 10¹⁷ | 0.7781 | 0.5333 | 0.009216 | 0.005089 | 0.006145 | 0.3825 | 0.92 |
| 300 | 10¹⁹ | 0.7776 | 0.5348 | 0.009079 | 0.005042 | 0.006030 | 0.3831 | 0.92 |
| 300 | 10²⁰ | 0.7733 | 0.5497 | 0.007954 | 0.004647 | 0.005068 | 0.3885 | 0.91 |
| 600 | 10¹⁷ | 0.6163 | 0.6687 | 0.004852 | 0.002981 | 0.001489 | 0.3374 | 0.82 |
| 600 | 10¹⁹ | 0.6152 | 0.6696 | 0.004822 | 0.002967 | 0.001458 | 0.3371 | 0.82 |
| 600 | 10²⁰ | 0.6050 | 0.6778 | 0.004571 | 0.002842 | 0.001184 | 0.3340 | 0.81 |
| 900 | 10¹⁷ | 0.4644 | 0.6444 | 0.003422 | 0.001836 | 1.341×10⁻⁴ | 0.2389 | 0.80 |
| 900 | 10¹⁹ | 0.4634 | 0.6444 | 0.003411 | 0.001829 | 1.227×10⁻⁴ | 0.2384 | 0.80 |
| 900 | 10²⁰ | 0.4550 | 0.6449 | 0.003314 | 0.001760 | 2.307×10⁻⁵ | 0.2334 | 0.80 |

For electrons, axes 1, 2 and 3 lie along [−1 0 0], [0 1 0] and [0 0 1].

| T (K) | Per cm³ | S₁ | S₂ | S₃ | A₂₃ | A₁₃ | A₁₂ | r₃ |
| --- | --- | --- | --- | --- | --- | --- | --- | --- |
| 300 | 10¹⁷ | 2.209 | 0.6446 | 0.09196 | 0.05559 | 0.1876 | 1.401 | 0.98 |
| 300 | 10¹⁹ | 2.219 | 0.6470 | 0.08989 | 0.05467 | 0.1847 | 1.411 | 0.98 |
| 300 | 10²⁰ | 2.304 | 0.6686 | 0.07298 | 0.04695 | 0.1589 | 1.504 | 0.98 |
| 600 | 10¹⁷ | 2.357 | 0.7244 | 0.05177 | 0.03503 | 0.1126 | 1.652 | 0.97 |
| 600 | 10¹⁹ | 2.359 | 0.7258 | 0.05108 | 0.03468 | 0.1113 | 1.656 | 0.97 |
| 600 | 10²⁰ | 2.379 | 0.7382 | 0.04525 | 0.03163 | 0.09994 | 1.693 | 0.96 |
| 900 | 10¹⁷ | 2.278 | 0.7638 | 0.03694 | 0.02602 | 0.07791 | 1.674 | 0.96 |
| 900 | 10¹⁹ | 2.277 | 0.7647 | 0.03660 | 0.02583 | 0.07718 | 1.675 | 0.96 |
| 900 | 10²⁰ | 2.269 | 0.7721 | 0.03373 | 0.02414 | 0.07070 | 1.684 | 0.96 |

### Limits

A mass's error bar is its largest change when a tenth of the k-points is left out of the fit. That covers the sampling alone, and not the functional or the model. Along [0 0 1] the holes' mass is over 3, so their motion that way would be by hopping, and band transport's values along it aren't to be believed. Along [0 0 1] the electrons' mass is over 3, so their motion that way would be by hopping, and band transport's values along it aren't to be believed. Spin–orbit coupling is left out of S72, though heavy elements make up much of a band edge in the run that relaxed the cell, so that side's mass is uncertain. No Boltzmann mobility is given. It would need the static permittivity and the elastic constants of this cell from DFT. Whether the crystal can be doped is a question for its defects.

## Thermoelectric transport in KH2Pb2AuO4 (S72)

The bands are VASP's, in r²SCAN, with a Hubbard U where the polymorph has one.

The values are those of state S72, which stands for the polymorph. The bands, and any rates of scattering, are those of the calculation of the carriers.

### From the bands alone

The Seebeck coefficient S is the mean entropy that a carrier takes with it, over its charge. It depends on how the time between collisions changes with energy, and not on its size, so with few carriers, all of one kind, the bands nearly settle it. Rigid bands are filled to each doping. Two simple models show how much it hangs on the scattering: one time for all carriers, and a rate in proportion to the density of states, as sound waves give. σ/τ is the conductivity for each second of that one time. A mean S is tr(σS)/tr σ, in which each direction counts by its conductivity, so off-diagonal terms can put it outside the three entries shown. The second model's rate can turn the sign of S, which is that model's doing and no prediction. Where heat excites about as many carriers as the doping gives, electrons and holes cancel in S, which then hangs on the gap and on the ratio of their times.

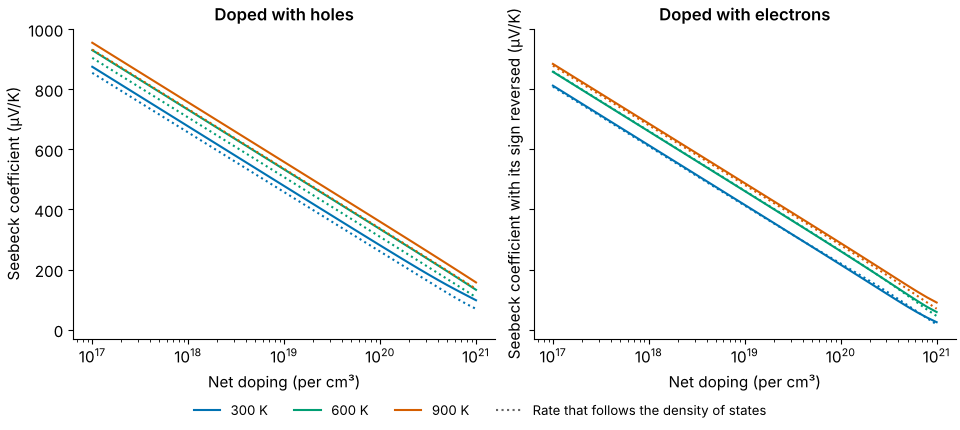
The Seebeck coefficient of KH2Pb2AuO4 (S72) from its bands alone, for grains side by side. Solid lines give every carrier the same time between collisions, and dotted ones a rate of scattering in proportion to the density of states.

With holes, BoltzTraP2's sums give the following, with S in μV/K:

| T (K) | Net doping per cm³ | Fermi level into the band (eV) | S xx | S yy | S zz | Mean S | Mean S in the second model | σ/τ (S/(m s)) |
| --- | --- | --- | --- | --- | --- | --- | --- | --- |
| 300 | 10¹⁷ | −0.204 | +903 | +856 | +786 | +875 | +855 | 1.24×10¹⁵ |
| 300 | 3×10¹⁷ | −0.176 | +809 | +762 | +691 | +780 | +760 | 3.72×10¹⁵ |
| 300 | 10¹⁸ | −0.145 | +705 | +658 | +588 | +677 | +656 | 1.24×10¹⁶ |
| 300 | 3×10¹⁸ | −0.116 | +610 | +563 | +493 | +582 | +562 | 3.72×10¹⁶ |
| 300 | 10¹⁹ | −0.085 | +507 | +459 | +389 | +478 | +458 | 1.24×10¹⁷ |
| 300 | 3×10¹⁹ | −0.056 | +412 | +365 | +295 | +384 | +363 | 3.73×10¹⁷ |
| 300 | 10²⁰ | −0.021 | +310 | +260 | +193 | +281 | +260 | 1.25×10¹⁸ |
| 300 | 3×10²⁰ | +0.016 | +220 | +165 | +107 | +189 | +166 | 3.81×10¹⁸ |
| 300 | 10²¹ | +0.081 | +128 | +64 | +64 | +98 | +69 | 1.34×10¹⁹ |
| 600 | 10¹⁷ | −0.452 | +958 | +900 | +873 | +930 | +905 | 1.21×10¹⁵ |
| 600 | 3×10¹⁷ | −0.395 | +864 | +805 | +778 | +836 | +810 | 3.63×10¹⁵ |
| 600 | 10¹⁸ | −0.333 | +760 | +701 | +675 | +732 | +706 | 1.21×10¹⁶ |
| 600 | 3×10¹⁸ | −0.276 | +665 | +607 | +580 | +637 | +611 | 3.63×10¹⁶ |
| 600 | 10¹⁹ | −0.214 | +562 | +503 | +476 | +533 | +508 | 1.21×10¹⁷ |
| 600 | 3×10¹⁹ | −0.156 | +467 | +408 | +382 | +439 | +413 | 3.63×10¹⁷ |
| 600 | 10²⁰ | −0.092 | +362 | +304 | +281 | +335 | +309 | 1.21×10¹⁸ |
| 600 | 3×10²⁰ | −0.028 | +266 | +208 | +192 | +239 | +213 | 3.61×10¹⁸ |
| 600 | 10²¹ | +0.060 | +154 | +100 | +110 | +133 | +108 | 1.15×10¹⁹ |
| 900 | 10¹⁷ | −0.719 | +974 | +929 | +927 | +955 | +932 | 1.04×10¹⁵ |
| 900 | 3×10¹⁷ | −0.634 | +879 | +834 | +832 | +860 | +838 | 3.13×10¹⁵ |
| 900 | 10¹⁸ | −0.540 | +775 | +731 | +729 | +757 | +734 | 1.04×10¹⁶ |
| 900 | 3×10¹⁸ | −0.455 | +681 | +636 | +634 | +662 | +639 | 3.13×10¹⁶ |
| 900 | 10¹⁹ | −0.362 | +577 | +532 | +530 | +558 | +535 | 1.04×10¹⁷ |
| 900 | 3×10¹⁹ | −0.276 | +482 | +437 | +436 | +463 | +441 | 3.13×10¹⁷ |
| 900 | 10²⁰ | −0.180 | +378 | +333 | +333 | +359 | +337 | 1.04×10¹⁸ |
| 900 | 3×10²⁰ | −0.089 | +281 | +238 | +242 | +264 | +241 | 3.05×10¹⁸ |
| 900 | 10²¹ | +0.025 | +171 | +134 | +150 | +157 | +136 | 9.44×10¹⁸ |

With four different tenths of the k-points left out of the fit, the mean S at 300 K and 10¹⁹ holes per cm³ is +476.1, +472.5, +478.4 and +474.4.

With electrons, BoltzTraP2's sums give the following, with S in μV/K:

| T (K) | Net doping per cm³ | Fermi level into the band (eV) | S xx | S yy | S zz | Mean S | Mean S in the second model | σ/τ (S/(m s)) |
| --- | --- | --- | --- | --- | --- | --- | --- | --- |
| 300 | 10¹⁷ | −0.182 | −815 | −815 | −730 | −812 | −809 | 2.77×10¹⁵ |
| 300 | 3×10¹⁷ | −0.154 | −720 | −721 | −636 | −717 | −714 | 8.30×10¹⁵ |
| 300 | 10¹⁸ | −0.123 | −616 | −617 | −532 | −614 | −611 | 2.77×10¹⁶ |
| 300 | 3×10¹⁸ | −0.094 | −522 | −522 | −437 | −519 | −516 | 8.31×10¹⁶ |
| 300 | 10¹⁹ | −0.062 | −418 | −419 | −333 | −415 | −413 | 2.78×10¹⁷ |
| 300 | 3×10¹⁹ | −0.032 | −323 | −324 | −238 | −320 | −320 | 8.39×10¹⁷ |
| 300 | 10²⁰ | +0.006 | −218 | −220 | −134 | −216 | −220 | 2.86×10¹⁸ |
| 300 | 3×10²⁰ | +0.056 | −120 | −126 | −43 | −120 | −127 | 9.07×10¹⁸ |
| 300 | 10²¹ | +0.193 | −19 | −41 | −10 | −25 | −17 | 2.97×10¹⁹ |
| 600 | 10¹⁷ | −0.406 | −856 | −870 | −783 | −858 | −859 | 2.94×10¹⁵ |
| 600 | 3×10¹⁷ | −0.349 | −762 | −776 | −688 | −764 | −765 | 8.83×10¹⁵ |
| 600 | 10¹⁸ | −0.287 | −658 | −672 | −584 | −660 | −661 | 2.94×10¹⁶ |
| 600 | 3×10¹⁸ | −0.230 | −563 | −577 | −490 | −565 | −566 | 8.83×10¹⁶ |
| 600 | 10¹⁹ | −0.167 | −459 | −473 | −386 | −461 | −462 | 2.95×10¹⁷ |
| 600 | 3×10¹⁹ | −0.108 | −364 | −378 | −291 | −366 | −367 | 8.86×10¹⁷ |
| 600 | 10²⁰ | −0.039 | −259 | −274 | −187 | −261 | −262 | 2.97×10¹⁸ |
| 600 | 3×10²⁰ | +0.038 | −159 | −178 | −95 | −163 | −162 | 9.01×10¹⁸ |
| 600 | 10²¹ | +0.189 | −51 | −79 | −36 | −59 | −45 | 2.77×10¹⁹ |
| 900 | 10¹⁷ | −0.643 | −880 | −902 | −821 | −885 | −879 | 2.89×10¹⁵ |
| 900 | 3×10¹⁷ | −0.558 | −785 | −807 | −727 | −790 | −784 | 8.67×10¹⁵ |
| 900 | 10¹⁸ | −0.464 | −681 | −704 | −623 | −686 | −680 | 2.89×10¹⁶ |
| 900 | 3×10¹⁸ | −0.379 | −586 | −609 | −528 | −591 | −586 | 8.67×10¹⁶ |
| 900 | 10¹⁹ | −0.285 | −483 | −505 | −425 | −488 | −482 | 2.89×10¹⁷ |
| 900 | 3×10¹⁹ | −0.198 | −388 | −410 | −330 | −393 | −387 | 8.67×10¹⁷ |
| 900 | 10²⁰ | −0.098 | −283 | −306 | −227 | −288 | −281 | 2.89×10¹⁸ |
| 900 | 3×10²⁰ | +0.007 | −185 | −211 | −137 | −191 | −182 | 8.59×10¹⁸ |
| 900 | 10²¹ | +0.179 | −82 | −110 | −71 | −90 | −70 | 2.62×10¹⁹ |

With four different tenths of the k-points left out of the fit, the mean S at 300 K and 10¹⁹ electrons per cm³ is −412.0, −414.9, −414.8 and −414.3.

### Limits

The error bar on a Seebeck coefficient from the bands alone is its largest change when a tenth of the k-points is left out of the fit. That covers the sampling alone, and not the functional or the model. Along [0 0 1] the holes' mass is over 3, so their motion that way would be by hopping, and band transport's values along it aren't to be believed. Along [0 0 1] the electrons' mass is over 3, so their motion that way would be by hopping, and band transport's values along it aren't to be believed. Spin–orbit coupling is left out of S72, though heavy elements make up much of a band edge in the run that relaxed the cell, so that side's mass is uncertain. No power factor is given. It would need the static permittivity and the elastic constants of this cell from DFT. The bands are taken as rigid, and as they are at 0 K. Whether the crystal can be doped so far, or survives these temperatures, isn't decided here.
